# Simulated properties of ZrTa2In3F23, polymorph F1

The nominal charges in ZrTa2In3F23 are Zr +4, Ta +5, In +3 and F -1. A structure search gave the polymorphs and their orderings their names. “The learned potential” is the interatomic potential of that search. Our DFT code, like VASP, is a plane-wave DFT code. These logs supplement a report on the compound, whose other calculations supply the inputs that aren't derived here.

F1-1, one ordering of polymorph F1, as relaxed in r²SCAN+rVV10 with no U, in fractional coordinates:
P1; a 5.289, b 9.760, c 16.424, α 100.8, β 98.7, γ 94.7
Zr 0.544 0.167 0.337
Zr 0.061 0.702 0.344
Ta 0.868 0.575 0.888
Ta 0.183 0.432 0.618
Ta 0.414 0.102 0.891
Ta 0.693 0.937 0.636
In 0.432 0.422 0.033
In 0.657 0.568 0.468
In 0.993 0.322 0.190
In 0.948 0.959 0.037
In 0.131 0.030 0.467
In 0.518 0.804 0.179
F 0.993 0.768 0.954
F 0.730 0.536 0.991
F 0.668 0.407 0.143
F 0.863 0.118 0.126
F 0.131 0.341 0.081
F 0.193 0.534 0.948
F 0.764 0.387 0.845
F 0.559 0.643 0.858
F 0.547 0.875 0.720
F 0.592 0.746 0.563
F 0.952 0.449 0.512
F 0.294 0.588 0.411
F 0.738 0.570 0.343
F 0.515 0.363 0.399
F 0.410 0.417 0.712
F 0.013 0.609 0.798
F 0.467 0.470 0.556
F 0.822 0.278 0.288
F 0.121 0.520 0.257
F 0.326 0.241 0.240
F 0.183 0.625 0.647
F 0.962 0.715 0.474
F 0.325 0.856 0.427
F 0.198 0.080 0.987
F 0.216 0.929 0.848
F 0.244 0.911 0.120
F 0.366 0.610 0.108
F 0.716 0.821 0.083
F 0.608 0.969 0.958
F 0.308 0.135 0.784
F 0.250 0.280 0.914
F 0.887 0.391 0.660
F 0.172 0.235 0.565
F 0.838 0.988 0.538
F 0.893 0.159 0.412
F 0.220 0.041 0.319
F 0.869 0.878 0.374
F 0.736 0.102 0.858
F 0.627 0.238 0.994
F 0.011 0.883 0.670
F 0.339 0.765 0.277
F 0.645 0.006 0.252
F 0.841 0.722 0.230
F 0.773 0.122 0.691
F 0.366 0.988 0.580
F 0.471 0.143 0.457
Zr has 7 or 8 F at 1.98–2.25 Å; Ta has 6 or 7 F at 1.84–2.11 Å; In has 6 or 7 F at 2.04–2.30 Å.
By those neighbours, no two Zr share an anion; no two Ta share an anion; the In polyhedra share corners with one another and form isolated groups and sheets. All the bonds between cations and anions together form sheets.

A calculation below may use another cell or other axes, or relax the structure again.

## Charges and bonding of ZrTa2In3F23 in polymorph F1

Values are for ordering F1-1 (P1) alone. It stands for 100% of this polymorph's weight at 300 K, which includes any orderings that have no DFT of their own.

Bader's analysis divides space at the surfaces across which the electron density has no gradient, so that each nucleus has a basin. The basins were found in the density of all electrons, rebuilt from the projector-augmented waves, with the weights of Yu and Trinkle in critic2. The smooth valence density was then added up in them, since a grid can't resolve the cusps at the nuclei.

The cell has 58 atoms, and these vectors in Å, which fix the axes x, y and z and all fractional coordinates: a₁ = (5.2891, -0.0243, -0.0149); a₂ = (-0.7490, 9.7314, 0.0057); a₃ = (-2.4482, -3.2889, 15.9044). The density is that of r²SCAN+rVV10 in VASP at 600 eV, on a 3×2×1 mesh of k-points, and is tabulated on a grid of 80×144×240 points.

```
       N       E                     dE             d eps       ncg     rms          rms(c)
DAV:   1    -0.705740791524E+03   -0.70574E+03   -0.14411E+01  4408   0.249E+01    0.830E+01
DAV:   2    -0.705399507381E+03    0.34128E+00   -0.14041E+00  4664   0.116E+01    0.529E+01
DAV:   3    -0.705438457691E+03   -0.38950E-01   -0.72212E-01  4576   0.618E+00    0.294E+00
DAV:   4    -0.705399077197E+03    0.39380E-01   -0.25717E-01  4264   0.555E+00    0.107E+00
DAV:   5    -0.705402815274E+03   -0.37381E-02   -0.52301E-02  4640   0.151E+00    0.796E-01
DAV:   6    -0.705403646232E+03   -0.83096E-03   -0.12639E-02  4608   0.820E-01    0.974E-01
DAV:   7    -0.705403089757E+03    0.55647E-03   -0.28634E-03  4616   0.483E-01    0.140E-01
DAV:   8    -0.705403032975E+03    0.56782E-04   -0.60606E-04  3752   0.186E-01    0.212E-01
DAV:   9    -0.705402975588E+03    0.57387E-04   -0.36688E-04  3696   0.153E-01    0.427E-02
DAV:  10    -0.705402949800E+03    0.25788E-04   -0.32446E-05  1928   0.101E-01    0.145E-02
DAV:  11    -0.705402955280E+03   -0.54801E-05   -0.19788E-05  1888   0.740E-02
   1 F= -.70540296E+03 E0= -.70540296E+03  d E =-.981331E-55
```

This is critic2's table, with the atoms in order of atomic number. Volumes are in bohr³, each of 0.14818 Å³. The last column has the valence electrons in each basin, and the columns cp, ncp and mult, which label the sites, aren't used. Nor are Pop and Lap, the sums of the whole density and its Laplacian, which the cusps spoil.

```
* Integrated atomic properties
# Integrable properties 1 to 4
# Id   cp   ncp   Name  Z   mult     Volume            Pop             Lap          electrons
  1    1    1      F    9   --   1.03034515E+02  9.66562217E+00  4.73643535E-01  7.71193568E+00
  2    2    2      F    9   --   1.01393403E+02  9.70811472E+00 -1.88581113E+00  7.72864521E+00
  3    3    3      F    9   --   1.06336888E+02  9.67342062E+00 -2.05118428E-02  7.74037777E+00
  4    4    4      F    9   --   1.04991448E+02  9.86250393E+00  4.87437652E-03  7.73541638E+00
  5    5    5      F    9   --   1.00490178E+02  9.70146983E+00  1.01488997E-01  7.73942121E+00
  6    6    6      F    9   --   9.58998047E+01  9.65847647E+00 -1.85848955E-01  7.70552155E+00
  7    7    7      F    9   --   1.11292182E+02  9.64927571E+00  6.65591068E-02  7.60565186E+00
  8    8    8      F    9   --   1.22947130E+02  9.60522069E+00  2.08917842E-01  7.61329969E+00
  9    9    9      F    9   --   1.20458343E+02  9.66956083E+00  4.64790632E-01  7.60945188E+00
  10   10   10     F    9   --   9.85288935E+01  9.68040680E+00  7.85244168E-02  7.71828422E+00
  11   11   11     F    9   --   9.64811653E+01  9.75554014E+00  4.64968579E-03  7.72422534E+00
  12   12   12     F    9   --   8.95905325E+01  9.68732186E+00  1.36627609E-01  7.73193412E+00
  13   13   13     F    9   --   9.75583460E+01  9.84723528E+00 -1.30560225E-01  7.73289822E+00
  14   14   14     F    9   --   9.39971419E+01  9.71999766E+00 -2.24363242E-02  7.72876850E+00
  15   15   15     F    9   --   1.20442013E+02  9.79330800E+00 -1.58463492E-01  7.60935209E+00
  16   16   16     F    9   --   1.21615373E+02  9.57995978E+00  6.59455875E-01  7.60261295E+00
  17   17   17     F    9   --   9.86915407E+01  9.65845752E+00  1.82391425E-01  7.72004041E+00
  18   18   18     F    9   --   9.80115220E+01  9.82956508E+00  1.04377951E-01  7.74559566E+00
  19   19   19     F    9   --   9.81727992E+01  9.74490860E+00  6.54025970E-02  7.73798338E+00
  20   20   20     F    9   --   1.06552740E+02  9.70848313E+00  3.01415873E-02  7.74949594E+00
  21   21   21     F    9   --   1.14322273E+02  9.58946199E+00 -6.30732995E-01  7.61526150E+00
  22   22   22     F    9   --   9.05119193E+01  9.83134014E+00 -6.02777374E-01  7.73636751E+00
  23   23   23     F    9   --   8.52766224E+01  9.69285314E+00 -7.16894483E-02  7.72911736E+00
  24   24   24     F    9   --   9.60284045E+01  9.72938712E+00  1.63068606E-01  7.73507335E+00
  25   25   25     F    9   --   1.12883985E+02  9.58955849E+00 -1.85586856E-01  7.61404422E+00
  26   26   26     F    9   --   1.13987082E+02  9.72865465E+00 -3.17000916E-01  7.74765551E+00
  27   27   27     F    9   --   1.08303778E+02  9.79131512E+00 -2.51270283E-01  7.73945894E+00
  28   28   28     F    9   --   1.05953250E+02  9.72226712E+00  1.32572439E-01  7.74277134E+00
  29   29   29     F    9   --   9.99027330E+01  9.68465783E+00 -4.67905972E-01  7.72509356E+00
  30   30   30     F    9   --   1.14103200E+02  9.57719669E+00 -8.47341836E-02  7.61656635E+00
  31   31   31     F    9   --   9.60314799E+01  9.69863015E+00 -2.30692231E-02  7.69241539E+00
  32   32   32     F    9   --   1.14043514E+02  9.59906634E+00  4.62356759E-02  7.61525085E+00
  33   33   33     F    9   --   1.02956003E+02  9.68709926E+00  4.99422320E-01  7.70100001E+00
  34   34   34     F    9   --   9.10440818E+01  9.78275645E+00 -4.64103789E-01  7.72411714E+00
  35   35   35     F    9   --   9.10649193E+01  9.73962670E+00 -5.79018172E-02  7.73397094E+00
  36   36   36     F    9   --   9.77787760E+01  9.70644297E+00  8.81057982E-02  7.72600020E+00
  37   37   37     F    9   --   8.68264822E+01  9.67075078E+00  1.29894370E-01  7.73499603E+00
  38   38   38     F    9   --   1.01952466E+02  9.70467566E+00  1.01338500E+00  7.62723687E+00
  39   39   39     F    9   --   8.99397534E+01  9.68617625E+00  2.67371759E-02  7.72163817E+00
  40   40   40     F    9   --   1.07525181E+02  9.71312289E+00 -9.68173014E-02  7.60619057E+00
  41   41   41     F    9   --   9.19526100E+01  9.72928754E+00  2.23750239E-01  7.73926429E+00
  42   42   42     F    9   --   9.46130386E+01  9.68565568E+00  3.82875725E-02  7.73607388E+00
  43   43   43     F    9   --   1.01282185E+02  9.78195737E+00  2.19410502E-02  7.74048910E+00
  44   44   44     F    9   --   1.17225038E+02  9.58395583E+00 -5.09633490E-01  7.59990253E+00
  45   45   45     F    9   --   9.52023992E+01  9.72191772E+00 -2.00549021E-01  7.70938428E+00
  46   46   46     F    9   --   9.61200157E+01  9.68831954E+00  1.82233286E-02  7.73149338E+00
  47   47   47     Zr   40  --   6.57429729E+01  3.58968437E+01 -5.03106865E-02  9.09806235E+00
  48   48   48     Zr   40  --   6.22701774E+01  3.57761627E+01  5.27786114E-02  9.09077400E+00
  49   49   49     In   49  --   7.34535685E+01  4.51609817E+01  1.73833265E-02  1.07530534E+01
  50   50   50     In   49  --   7.43561248E+01  4.49401061E+01  1.49996415E-01  1.07483790E+01
  51   51   51     In   49  --   7.55344197E+01  4.48398620E+01  6.69192040E-01  1.07595145E+01
  52   52   52     In   49  --   7.65694697E+01  5.47084808E+01 -4.03360477E-01  1.07571407E+01
  53   53   53     In   49  --   7.01294485E+01  4.50872581E+01  1.75581252E-01  1.07435045E+01
  54   54   54     In   49  --   7.58412785E+01  4.52833948E+01 -1.36426993E-01  1.07557315E+01
  55   55   55     Ta   73  --   6.11475896E+01  6.77791150E+01  1.33069022E+00  9.78868033E+00
  56   56   56     Ta   73  --   6.08127170E+01  6.53777433E+01  2.04653210E-01  9.78795654E+00
  57   57   57     Ta   73  --   6.00185434E+01  6.85271625E+01 -7.40688941E-01  9.79770040E+00
  58   58   58     Ta   73  --   6.10687933E+01  6.66225002E+01  1.14447455E-01  9.78776054E+00
------------------------------------------------------------------------------------------------
  Sum                            5.52026225E+03  1.06631459E+03  2.39704229E-11  4.76000003E+02
```

critic2 took 13.1 s, reading the grids included, with 16 threads (AMD EPYC).

The basins hold 476.000 of the cell's 476 valence electrons, and fill 818.02 of its 818.02 Å³. An atom's charge is the valence count that the calculation gives it, less the electrons N in its basin. Its radius is that of a sphere of the basin's volume.

| Site | Atoms | Fractional position | Valence | N | Charge (e) | Volume (Å³) | Radius (Å) |
| --- | --- | --- | --- | --- | --- | --- | --- |
| Zr1 | 1 | 0.544 0.167 0.337 | 12 | 9.098 | +2.902 | 9.74 | 1.32 |
| Zr2 | 1 | 0.061 0.702 0.344 | 12 | 9.091 | +2.909 | 9.23 | 1.30 |
| Ta1 | 1 | 0.868 0.575 0.888 | 13 | 9.789 | +3.211 | 9.06 | 1.29 |
| Ta2 | 1 | 0.183 0.432 0.618 | 13 | 9.788 | +3.212 | 9.01 | 1.29 |
| Ta3 | 1 | 0.414 0.102 0.891 | 13 | 9.798 | +3.202 | 8.89 | 1.29 |
| Ta4 | 1 | 0.693 0.937 0.636 | 13 | 9.788 | +3.212 | 9.05 | 1.29 |
| In1 | 1 | 0.432 0.422 0.033 | 13 | 10.753 | +2.247 | 10.88 | 1.37 |
| In2 | 1 | 0.657 0.568 0.468 | 13 | 10.748 | +2.252 | 11.02 | 1.38 |
| In3 | 1 | 0.993 0.322 0.190 | 13 | 10.759 | +2.241 | 11.19 | 1.39 |
| In4 | 1 | 0.948 0.959 0.037 | 13 | 10.757 | +2.243 | 11.35 | 1.39 |
| In5 | 1 | 0.131 0.030 0.467 | 13 | 10.743 | +2.257 | 10.39 | 1.35 |
| In6 | 1 | 0.518 0.804 0.179 | 13 | 10.756 | +2.244 | 11.24 | 1.39 |
| F1 | 1 | 0.993 0.768 0.954 | 7 | 7.712 | -0.712 | 15.27 | 1.54 |
| F2 | 1 | 0.730 0.536 0.991 | 7 | 7.729 | -0.729 | 15.02 | 1.53 |
| F3 | 1 | 0.668 0.407 0.143 | 7 | 7.740 | -0.740 | 15.76 | 1.56 |
| F4 | 1 | 0.863 0.118 0.126 | 7 | 7.735 | -0.735 | 15.56 | 1.55 |
| F5 | 1 | 0.131 0.341 0.081 | 7 | 7.739 | -0.739 | 14.89 | 1.53 |
| F6 | 1 | 0.193 0.534 0.948 | 7 | 7.705 | -0.705 | 14.21 | 1.50 |
| F7 | 1 | 0.764 0.387 0.845 | 7 | 7.606 | -0.606 | 16.49 | 1.58 |
| F8 | 1 | 0.559 0.643 0.858 | 7 | 7.613 | -0.613 | 18.22 | 1.63 |
| F9 | 1 | 0.547 0.875 0.720 | 7 | 7.609 | -0.609 | 17.85 | 1.62 |
| F10 | 1 | 0.592 0.746 0.563 | 7 | 7.718 | -0.718 | 14.60 | 1.52 |
| F11 | 1 | 0.952 0.449 0.512 | 7 | 7.724 | -0.724 | 14.30 | 1.51 |
| F12 | 1 | 0.294 0.588 0.411 | 7 | 7.732 | -0.732 | 13.28 | 1.47 |
| F13 | 1 | 0.738 0.570 0.343 | 7 | 7.733 | -0.733 | 14.46 | 1.51 |
| F14 | 1 | 0.515 0.363 0.399 | 7 | 7.729 | -0.729 | 13.93 | 1.49 |
| F15 | 1 | 0.410 0.417 0.712 | 7 | 7.609 | -0.609 | 17.85 | 1.62 |
| F16 | 1 | 0.013 0.609 0.798 | 7 | 7.603 | -0.603 | 18.02 | 1.63 |
| F17 | 1 | 0.467 0.470 0.556 | 7 | 7.720 | -0.720 | 14.62 | 1.52 |
| F18 | 1 | 0.822 0.278 0.288 | 7 | 7.746 | -0.746 | 14.52 | 1.51 |
| F19 | 1 | 0.121 0.520 0.257 | 7 | 7.738 | -0.738 | 14.55 | 1.51 |
| F20 | 1 | 0.326 0.241 0.240 | 7 | 7.750 | -0.750 | 15.79 | 1.56 |
| F21 | 1 | 0.183 0.625 0.647 | 7 | 7.615 | -0.615 | 16.94 | 1.59 |
| F22 | 1 | 0.962 0.715 0.474 | 7 | 7.736 | -0.736 | 13.41 | 1.47 |
| F23 | 1 | 0.325 0.856 0.427 | 7 | 7.729 | -0.729 | 12.64 | 1.44 |
| F24 | 1 | 0.198 0.080 0.987 | 7 | 7.735 | -0.735 | 14.23 | 1.50 |
| F25 | 1 | 0.216 0.929 0.848 | 7 | 7.614 | -0.614 | 16.73 | 1.59 |
| F26 | 1 | 0.244 0.911 0.120 | 7 | 7.748 | -0.748 | 16.89 | 1.59 |
| F27 | 1 | 0.366 0.610 0.108 | 7 | 7.739 | -0.739 | 16.05 | 1.56 |
| F28 | 1 | 0.716 0.821 0.083 | 7 | 7.743 | -0.743 | 15.70 | 1.55 |
| F29 | 1 | 0.608 0.969 0.958 | 7 | 7.725 | -0.725 | 14.80 | 1.52 |
| F30 | 1 | 0.308 0.135 0.784 | 7 | 7.617 | -0.617 | 16.91 | 1.59 |
| F31 | 1 | 0.250 0.280 0.914 | 7 | 7.692 | -0.692 | 14.23 | 1.50 |
| F32 | 1 | 0.887 0.391 0.660 | 7 | 7.615 | -0.615 | 16.90 | 1.59 |
| F33 | 1 | 0.172 0.235 0.565 | 7 | 7.701 | -0.701 | 15.26 | 1.54 |
| F34 | 1 | 0.838 0.988 0.538 | 7 | 7.724 | -0.724 | 13.49 | 1.48 |
| F35 | 1 | 0.893 0.159 0.412 | 7 | 7.734 | -0.734 | 13.49 | 1.48 |
| F36 | 1 | 0.220 0.041 0.319 | 7 | 7.726 | -0.726 | 14.49 | 1.51 |
| F37 | 1 | 0.869 0.878 0.374 | 7 | 7.735 | -0.735 | 12.87 | 1.45 |
| F38 | 1 | 0.736 0.102 0.858 | 7 | 7.627 | -0.627 | 15.11 | 1.53 |
| F39 | 1 | 0.627 0.238 0.994 | 7 | 7.722 | -0.722 | 13.33 | 1.47 |
| F40 | 1 | 0.011 0.883 0.670 | 7 | 7.606 | -0.606 | 15.93 | 1.56 |
| F41 | 1 | 0.339 0.765 0.277 | 7 | 7.739 | -0.739 | 13.63 | 1.48 |
| F42 | 1 | 0.645 0.006 0.252 | 7 | 7.736 | -0.736 | 14.02 | 1.50 |
| F43 | 1 | 0.841 0.722 0.230 | 7 | 7.740 | -0.740 | 15.01 | 1.53 |
| F44 | 1 | 0.773 0.122 0.691 | 7 | 7.600 | -0.600 | 17.37 | 1.61 |
| F45 | 1 | 0.366 0.988 0.580 | 7 | 7.709 | -0.709 | 14.11 | 1.50 |
| F46 | 1 | 0.471 0.143 0.457 | 7 | 7.731 | -0.731 | 14.24 | 1.50 |

For an error bar the charges were found again in r²SCAN with lighter settings: 500 eV, a 2×1×1 mesh, a grid of 64×120×200 points and no rVV10.

```
* Integrated atomic properties
# Integrable properties 1 to 4
# Id   cp   ncp   Name  Z   mult     Volume            Pop             Lap          electrons
  1    1    1      F    9   --   1.02893247E+02  9.69447428E+00  8.07894602E-02  7.71263619E+00
  2    2    2      F    9   --   1.01507231E+02  9.69555843E+00  1.01346158E+00  7.72915511E+00
  3    3    3      F    9   --   1.05927935E+02  9.69776753E+00 -6.21759547E-02  7.74016389E+00
  4    4    4      F    9   --   1.05064449E+02  9.87561064E+00 -6.48294290E-02  7.73623897E+00
  5    5    5      F    9   --   1.00396901E+02  9.73292680E+00  1.41875242E+00  7.73972963E+00
  6    6    6      F    9   --   9.55307802E+01  9.61933556E+00 -2.27280782E-01  7.70503356E+00
  7    7    7      F    9   --   1.11390789E+02  9.61076588E+00  5.63408686E-01  7.60426026E+00
  8    8    8      F    9   --   1.22179126E+02  9.54186303E+00  1.51269804E-01  7.61118171E+00
  9    9    9      F    9   --   1.19852514E+02  1.04963492E+01  2.96222015E-01  7.60795818E+00
  10   10   10     F    9   --   9.89922978E+01  9.64309794E+00  1.68657761E-01  7.71905180E+00
  11   11   11     F    9   --   9.65048320E+01  9.73454212E+00  2.84890437E-01  7.72456199E+00
  12   12   12     F    9   --   8.92615652E+01  9.67485717E+00 -1.32759750E-01  7.73167033E+00
  13   13   13     F    9   --   9.76943656E+01  9.62819242E+00  8.27397321E-01  7.73424593E+00
  14   14   14     F    9   --   9.38263160E+01  9.76463321E+00 -3.00633219E-01  7.73020425E+00
  15   15   15     F    9   --   1.19945706E+02  9.57899582E+00  2.33298347E-01  7.60752124E+00
  16   16   16     F    9   --   1.21578710E+02  9.58849085E+00  1.26843111E-01  7.60114465E+00
  17   17   17     F    9   --   9.84737789E+01  9.68961842E+00  4.54928080E-01  7.72035717E+00
  18   18   18     F    9   --   9.81282240E+01  9.61341004E+00 -1.77226617E-01  7.74705865E+00
  19   19   19     F    9   --   9.82320498E+01  9.61329549E+00  1.83789771E-01  7.73964026E+00
  20   20   20     F    9   --   1.06054653E+02  1.01251020E+01 -4.93700100E-02  7.74939267E+00
  21   21   21     F    9   --   1.15071845E+02  9.56967673E+00  2.89532631E+00  7.61513278E+00
  22   22   22     F    9   --   9.06115536E+01  9.70923774E+00  4.81911523E-01  7.73814022E+00
  23   23   23     F    9   --   8.52588788E+01  9.65723514E+00  1.11564160E-02  7.73003846E+00
  24   24   24     F    9   --   9.56871206E+01  9.60979611E+00 -1.70587586E-01  7.73554220E+00
  25   25   25     F    9   --   1.13231196E+02  9.53730615E+00 -3.45335101E-01  7.61352055E+00
  26   26   26     F    9   --   1.13443238E+02  9.69386586E+00 -1.43977687E-02  7.74704958E+00
  27   27   27     F    9   --   1.08169554E+02  9.62979938E+00  1.47417079E-01  7.74079044E+00
  28   28   28     F    9   --   1.05712312E+02  9.64558816E+00 -5.38529131E-01  7.74323088E+00
  29   29   29     F    9   --   1.00453876E+02  9.67898203E+00 -9.15016964E-02  7.72664170E+00
  30   30   30     F    9   --   1.14446363E+02  9.56333587E+00 -6.06032008E-01  7.61620419E+00
  31   31   31     F    9   --   9.60229156E+01  9.69442716E+00 -2.88089385E-01  7.69313357E+00
  32   32   32     F    9   --   1.13777444E+02  9.84457504E+00 -7.84154117E-01  7.61335216E+00
  33   33   33     F    9   --   1.02853871E+02  1.00013194E+01  4.96645472E-01  7.70129982E+00
  34   34   34     F    9   --   9.09496320E+01  9.61436104E+00  3.09446620E-01  7.72430883E+00
  35   35   35     F    9   --   9.11109533E+01  9.76592063E+00 -9.44901333E-02  7.73470565E+00
  36   36   36     F    9   --   9.78210266E+01  1.01040201E+01  2.54744183E+00  7.72584076E+00
  37   37   37     F    9   --   8.67753856E+01  9.64475543E+00 -1.18676318E-01  7.73562414E+00
  38   38   38     F    9   --   1.01459343E+02  9.57556569E+00 -7.62162086E-01  7.62564016E+00
  39   39   39     F    9   --   8.97209849E+01  9.67427831E+00  5.07423171E-02  7.72163498E+00
  40   40   40     F    9   --   1.06868739E+02  9.80230207E+00 -1.67731701E-01  7.60358787E+00
  41   41   41     F    9   --   9.18848811E+01  9.67530388E+00 -3.54904597E-01  7.73996919E+00
  42   42   42     F    9   --   9.45058866E+01  9.62862552E+00 -1.13209193E-01  7.73697192E+00
  43   43   43     F    9   --   1.01045206E+02  9.82200988E+00  2.01448256E-01  7.74110874E+00
  44   44   44     F    9   --   1.17444845E+02  9.50176209E+00 -5.81401625E-02  7.59910402E+00
  45   45   45     F    9   --   9.49661108E+01  9.61094332E+00 -1.90031823E-01  7.70931065E+00
  46   46   46     F    9   --   9.60024777E+01  9.71915413E+00  3.80878197E-01  7.73219330E+00
  47   47   47     Zr   40  --   6.58283402E+01  3.55222961E+01 -3.60841235E-01  9.09432720E+00
  48   48   48     Zr   40  --   6.23076524E+01  3.65106316E+01 -8.66266612E-01  9.08497949E+00
  49   49   49     In   49  --   7.36751162E+01  4.38509060E+01  3.10190130E-02  1.07513933E+01
  50   50   50     In   49  --   7.44585424E+01  4.55750800E+01 -9.42017554E-01  1.07460182E+01
  51   51   51     In   49  --   7.57765999E+01  4.44268469E+01 -1.41514852E+00  1.07587751E+01
  52   52   52     In   49  --   7.67652666E+01  4.47625962E+01  1.71817037E-02  1.07559967E+01
  53   53   53     In   49  --   7.02835873E+01  4.39528241E+01 -1.85522414E+00  1.07417671E+01
  54   54   54     In   49  --   7.60651952E+01  4.52925026E+01  7.72586881E-01  1.07544765E+01
  55   55   55     Ta   73  --   6.13442639E+01  6.42005520E+01 -7.88968821E-01  9.79277636E+00
  56   56   56     Ta   73  --   6.10998167E+01  6.95225970E+01 -3.05548698E+00  9.79217699E+00
  57   57   57     Ta   73  --   6.01140769E+01  6.59959369E+01  1.16033390E+00  9.79881490E+00
  58   58   58     Ta   73  --   6.12910475E+01  6.48146827E+01 -3.10825921E-01  9.79174484E+00
  59    --   --    ??   --  --   1.16059618E-01  1.02680782E-04 -1.53720706E-02  1.02649448E-04
  60    --   --    ??   --  --   3.95492500E-01  2.62847682E-04  7.12969161E-02  2.62838206E-04
  61    --   --    ??   --  --   2.21050200E-01  1.53770567E-04  2.02250775E-03  1.53681066E-04
  62    --   --    ??   --  --   4.41323167E-01  2.36140663E-04 -3.71071247E-02  2.36143171E-04
  63    --   --    ??   --  --   5.17313819E-01  2.88222460E-04 -1.59243221E-02  2.88177719E-04
  64    --   --    ??   --  --   2.81084025E-01  1.63559245E-04  1.62053866E-02  1.63423233E-04
  65    --   --    ??   --  --   4.24548238E-01  2.02799177E-04 -2.78029564E-02  2.02625112E-04
  66    --   --    ??   --  --   1.24759344E-01  6.96062878E-05  6.46569394E-03  6.96486006E-05
------------------------------------------------------------------------------------------------
  Sum                            5.52026225E+03  1.05102197E+03 -3.26969354E-13  4.76000009E+02
```

critic2 took 5.1 s, reading the grids included, with 16 threads (AMD EPYC).

Then they were found with those settings in the hybrid HSE06.

```
       N       E                     dE             d eps       ncg     rms          rms(c)
DAV:   1    -0.436743606169E+03   -0.43674E+03   -0.89150E+00  2000   0.135E+01    0.121E+02
DAV:   2    -0.436860130639E+03   -0.11652E+00   -0.99874E-01  2112   0.543E+00    0.144E+02
DAV:   3    -0.436854132084E+03    0.59986E-02   -0.20010E-01  2104   0.295E+00    0.140E+02
DAV:   4    -0.436854105772E+03    0.26312E-04   -0.72528E-02  1992   0.145E+00    0.127E+02
DAV:   5    -0.436857465761E+03   -0.33600E-02   -0.31119E-02  1616   0.115E+00    0.109E+02
DAV:   6    -0.436860193526E+03   -0.27278E-02   -0.13395E-02  1080   0.717E-01    0.912E+01
DAV:   7    -0.436862825966E+03   -0.26324E-02   -0.82904E-03  1008   0.756E-01    0.745E+01
DAV:   8    -0.436864336382E+03   -0.15104E-02   -0.49457E-03   744   0.593E-01    0.593E+01
DAV:   9    -0.436865439376E+03   -0.11030E-02   -0.38063E-03   744   0.710E-01    0.472E+01
DAV:  10    -0.436866288029E+03   -0.84865E-03   -0.30325E-03   672   0.557E-01    0.372E+01
DAV:  11    -0.436866940498E+03   -0.65247E-03   -0.24868E-03   672   0.685E-01    0.295E+01
DAV:  12    -0.436867492709E+03   -0.55221E-03   -0.21786E-03   672   0.518E-01    0.237E+01
DAV:  13    -0.436867847043E+03   -0.35433E-03   -0.17410E-03   624   0.642E-01    0.190E+01
DAV:  14    -0.436868119350E+03   -0.27231E-03   -0.15067E-03   624   0.471E-01
   1 F= -.43686812E+03 E0= -.43686812E+03  d E =-.105267E-15
```

```
* Integrated atomic properties
# Integrable properties 1 to 4
# Id   cp   ncp   Name  Z   mult     Volume            Pop             Lap          electrons
  1    1    1      F    9   --   1.03003659E+02  9.70325445E+00  9.18803599E-02  7.72147335E+00
  2    2    2      F    9   --   1.01693339E+02  9.70353550E+00  9.93492311E-01  7.73735430E+00
  3    3    3      F    9   --   1.06132438E+02  9.70418024E+00 -4.18477781E-02  7.74669931E+00
  4    4    4      F    9   --   1.05289434E+02  9.88177160E+00 -6.82730663E-02  7.74262841E+00
  5    5    5      F    9   --   1.00490144E+02  9.73870758E+00  1.36443762E+00  7.74570546E+00
  6    6    6      F    9   --   9.55835853E+01  9.62923470E+00 -2.45334306E-01  7.71495444E+00
  7    7    7      F    9   --   1.11674617E+02  9.62451620E+00  5.83382352E-01  7.61783184E+00
  8    8    8      F    9   --   1.22463162E+02  9.55568192E+00  1.50344216E-01  7.62473344E+00
  9    9    9      F    9   --   1.20184132E+02  1.05096995E+01  2.84748076E-01  7.62111429E+00
  10   10   10     F    9   --   9.91517630E+01  9.65246510E+00  1.25772317E-01  7.72830510E+00
  11   11   11     F    9   --   9.66339203E+01  9.74271754E+00  3.94694474E-01  7.73276171E+00
  12   12   12     F    9   --   8.93586903E+01  9.68377608E+00 -2.74008331E-01  7.74053115E+00
  13   13   13     F    9   --   9.79723475E+01  9.63987871E+00  8.32631959E-01  7.74579208E+00
  14   14   14     F    9   --   9.40040848E+01  9.77488916E+00 -3.14411314E-01  7.74047388E+00
  15   15   15     F    9   --   1.20202259E+02  9.59252713E+00  3.27401142E-01  7.62063792E+00
  16   16   16     F    9   --   1.21809720E+02  9.60219384E+00  3.41881917E-02  7.61450668E+00
  17   17   17     F    9   --   9.84746308E+01  9.69853943E+00  5.11287344E-01  7.72920285E+00
  18   18   18     F    9   --   9.82536396E+01  9.62193558E+00 -1.51928876E-01  7.75549948E+00
  19   19   19     F    9   --   9.83439355E+01  9.62179564E+00  1.78928535E-01  7.74804636E+00
  20   20   20     F    9   --   1.06318938E+02  1.01341942E+01 -9.11468289E-02  7.75871555E+00
  21   21   21     F    9   --   1.15304907E+02  9.58306613E+00  2.85358096E+00  7.62818117E+00
  22   22   22     F    9   --   9.07622834E+01  9.71874155E+00  6.23400683E-01  7.74754277E+00
  23   23   23     F    9   --   8.54584656E+01  9.66788095E+00  3.06065990E-02  7.74057947E+00
  24   24   24     F    9   --   9.58172495E+01  9.61708019E+00 -2.38098262E-01  7.74285712E+00
  25   25   25     F    9   --   1.13403284E+02  9.55130022E+00 -3.32204701E-01  7.62701541E+00
  26   26   26     F    9   --   1.13653174E+02  9.69962782E+00  5.43169420E-02  7.75298864E+00
  27   27   27     F    9   --   1.08362820E+02  9.63623112E+00  1.09100297E-01  7.74729944E+00
  28   28   28     F    9   --   1.05803668E+02  9.65146565E+00 -5.44590549E-01  7.74917182E+00
  29   29   29     F    9   --   1.00473528E+02  9.68673830E+00 -1.26125742E-01  7.73430181E+00
  30   30   30     F    9   --   1.14652402E+02  9.57725146E+00 -5.59640127E-01  7.62955478E+00
  31   31   31     F    9   --   9.61250101E+01  9.70497069E+00 -2.80114214E-01  7.70352838E+00
  32   32   32     F    9   --   1.13977028E+02  9.85782483E+00 -7.94553813E-01  7.62632906E+00
  33   33   33     F    9   --   1.02944440E+02  1.00116799E+01  4.54077067E-01  7.71164103E+00
  34   34   34     F    9   --   9.09598715E+01  9.62264650E+00  3.46454944E-01  7.73251054E+00
  35   35   35     F    9   --   9.11848098E+01  9.77514915E+00 -7.91473674E-02  7.74396603E+00
  36   36   36     F    9   --   9.81879134E+01  1.01183022E+01  2.56142518E+00  7.74023027E+00
  37   37   37     F    9   --   8.70120152E+01  9.65604066E+00 -1.41675686E-01  7.74680530E+00
  38   38   38     F    9   --   1.01634145E+02  9.58927761E+00 -6.75690410E-01  7.63898668E+00
  39   39   39     F    9   --   8.98808069E+01  9.68377772E+00  4.60254040E-02  7.73112180E+00
  40   40   40     F    9   --   1.06973186E+02  9.81575274E+00 -1.72761950E-01  7.61672593E+00
  41   41   41     F    9   --   9.19471569E+01  9.68427190E+00 -3.42212569E-01  7.74883634E+00
  42   42   42     F    9   --   9.46551597E+01  9.63835444E+00 -9.71764774E-02  7.74666816E+00
  43   43   43     F    9   --   1.01249961E+02  9.83117861E+00  2.20272296E-01  7.75029687E+00
  44   44   44     F    9   --   1.17676596E+02  9.51556350E+00 -7.36499816E-02  7.61239508E+00
  45   45   45     F    9   --   9.49891938E+01  9.62067047E+00 -1.35340584E-01  7.71886354E+00
  46   46   46     F    9   --   9.61778120E+01  9.72900495E+00  3.41198250E-01  7.74202687E+00
  47   47   47     Zr   40  --   6.51271662E+01  3.54714480E+01 -3.29343770E-01  9.04385201E+00
  48   48   48     Zr   40  --   6.17510808E+01  3.64610825E+01 -9.08570539E-01  9.03537315E+00
  49   49   49     In   49  --   7.30376179E+01  4.38289708E+01  4.27108399E-02  1.07298985E+01
  50   50   50     In   49  --   7.38035700E+01  4.55537042E+01 -9.37480247E-01  1.07250700E+01
  51   51   51     In   49  --   7.51007046E+01  4.44078210E+01 -1.41100528E+00  1.07401095E+01
  52   52   52     In   49  --   7.60573999E+01  4.47424776E+01  1.74553640E-02  1.07363307E+01
  53   53   53     In   49  --   6.97871956E+01  4.39304008E+01 -1.86761444E+00  1.07197542E+01
  54   54   54     In   49  --   7.53652116E+01  4.52734246E+01  7.15192695E-01  1.07357900E+01
  55   55   55     Ta   73  --   6.06925743E+01  6.41399217E+01 -7.89772452E-01  9.73245551E+00
  56   56   56     Ta   73  --   6.04576962E+01  6.94625362E+01 -3.00083671E+00  9.73219012E+00
  57   57   57     Ta   73  --   5.95193835E+01  6.59359798E+01  1.06035259E+00  9.73898081E+00
  58   58   58     Ta   73  --   6.06596843E+01  6.47541245E+01 -3.07854800E-01  9.73141565E+00
  59    --   --    ??   --  --   1.24696746E-01  1.04045105E-04 -3.04834610E-02  1.03958157E-04
  60    --   --    ??   --  --   4.00323113E-01  2.39033673E-04  7.56657385E-02  2.42233709E-04
  61    --   --    ??   --  --   2.24237323E-01  1.42377005E-04  7.76280466E-04  1.42718781E-04
  62    --   --    ??   --  --   4.63692548E-01  2.22788586E-04 -3.84024231E-02  2.26151649E-04
  63    --   --    ??   --  --   5.31877820E-01  2.67621304E-04 -2.14936801E-02  2.70890358E-04
  64    --   --    ??   --  --   2.91193589E-01  1.55614423E-04  1.61439648E-02  1.56405381E-04
  65    --   --    ??   --  --   4.39260470E-01  1.93327693E-04 -2.37810584E-02  1.92907874E-04
  66    --   --    ??   --  --   1.22357300E-01  6.16290539E-05  4.62679583E-03  6.17695496E-05
------------------------------------------------------------------------------------------------
  Sum                            5.52026225E+03  1.05102262E+03 -1.12207214E-11  4.76000009E+02
```

The error bar is the root of the sum of the squares of the two changes in each element's mean. It covers the settings and the choice between these two functionals, and not the choice of how to divide space.

| Element | First run (e) | Lighter settings (e) | HSE06 (e) | ± |
| --- | --- | --- | --- | --- |
| Zr | +2.906 | +2.910 | +2.960 | 0.050 |
| Ta | +3.209 | +3.206 | +3.266 | 0.060 |
| In | +2.247 | +2.249 | +2.269 | 0.020 |
| F | -0.699 | -0.699 | -0.709 | 0.010 |

Hirshfeld's rule divides space otherwise. It shares the density at each point among the atoms in proportion to their free, neutral densities, and usually gives smaller charges. Here it was applied to the smooth valence density of the first run.

```
* Integrated atomic properties
# Integrable properties 1 to 4
# Id   cp   ncp   Name  Z   mult     Volume            Pop             Lap          electrons
  1    1    1      F    9   --   6.74055339E+01  9.13139599E+00 -2.21266335E+00  7.17151308E+00
  2    2    2      F    9   --   6.65337805E+01  9.16659358E+00 -2.21539615E+00  7.18141426E+00
  3    3    3      F    9   --   6.89228750E+01  9.16727462E+00 -2.02710011E+00  7.22815495E+00
  4    4    4      F    9   --   6.80798568E+01  9.35286036E+00 -2.05466002E+00  7.21938234E+00
  5    5    5      F    9   --   6.62793956E+01  9.19078536E+00 -2.03593580E+00  7.22225633E+00
  6    6    6      F    9   --   6.46094229E+01  9.13641322E+00 -2.14882232E+00  7.17749543E+00
  7    7    7      F    9   --   8.01253163E+01  9.20345544E+00 -1.75281447E+00  7.15278140E+00
  8    8    8      F    9   --   8.63426506E+01  9.16256777E+00 -1.72298972E+00  7.16378129E+00
  9    9    9      F    9   --   8.46223278E+01  9.22322784E+00 -1.74402871E+00  7.15607908E+00
  10   10   10     F    9   --   6.53701503E+01  9.15320882E+00 -2.18224801E+00  7.18559027E+00
  11   11   11     F    9   --   6.40890254E+01  9.21508620E+00 -2.23141856E+00  7.17800711E+00
  12   12   12     F    9   --   6.08605881E+01  9.16560458E+00 -2.19900740E+00  7.20651127E+00
  13   13   13     F    9   --   6.54956586E+01  9.32902791E+00 -2.17510610E+00  7.21230194E+00
  14   14   14     F    9   --   6.27379370E+01  9.20639862E+00 -2.20203791E+00  7.21214585E+00
  15   15   15     F    9   --   8.33133101E+01  9.34757402E+00 -1.75903976E+00  7.15655389E+00
  16   16   16     F    9   --   8.41044080E+01  9.13129386E+00 -1.75082323E+00  7.14673276E+00
  17   17   17     F    9   --   6.48406214E+01  9.12565636E+00 -2.18670309E+00  7.18152547E+00
  18   18   18     F    9   --   6.37548145E+01  9.30140470E+00 -2.21932001E+00  7.21393571E+00
  19   19   19     F    9   --   6.51737879E+01  9.23015165E+00 -2.16490222E+00  7.21965902E+00
  20   20   20     F    9   --   6.73793456E+01  9.18090078E+00 -2.20519519E+00  7.21898734E+00
  21   21   21     F    9   --   8.17171569E+01  9.15196821E+00 -1.70175305E+00  7.17089617E+00
  22   22   22     F    9   --   6.35692155E+01  9.33396190E+00 -2.05213093E+00  7.23576581E+00
  23   23   23     F    9   --   6.09552416E+01  9.18646236E+00 -2.12720065E+00  7.21988612E+00
  24   24   24     F    9   --   6.34220941E+01  9.19872041E+00 -2.17155614E+00  7.19906041E+00
  25   25   25     F    9   --   8.33755473E+01  9.16901654E+00 -1.66196190E+00  7.18687598E+00
  26   26   26     F    9   --   7.07587693E+01  9.21531609E+00 -2.05871815E+00  7.22809454E+00
  27   27   27     F    9   --   7.02259525E+01  9.29444204E+00 -2.00664607E+00  7.23665409E+00
  28   28   28     F    9   --   6.88270044E+01  9.21566673E+00 -2.02083884E+00  7.22969315E+00
  29   29   29     F    9   --   6.70163184E+01  9.16664609E+00 -2.11886445E+00  7.20157689E+00
  30   30   30     F    9   --   8.36628559E+01  9.15678101E+00 -1.65537420E+00  7.18962340E+00
  31   31   31     F    9   --   6.75571383E+01  9.20030488E+00 -2.03522005E+00  7.18885081E+00
  32   32   32     F    9   --   8.04314191E+01  9.15658062E+00 -1.72261962E+00  7.16581111E+00
  33   33   33     F    9   --   6.78412719E+01  9.17021745E+00 -2.14134020E+00  7.17832277E+00
  34   34   34     F    9   --   6.21465992E+01  9.24519972E+00 -2.21778078E+00  7.18071336E+00
  35   35   35     F    9   --   6.17375382E+01  9.22030543E+00 -2.19176167E+00  7.21141274E+00
  36   36   36     F    9   --   6.64164800E+01  9.21979081E+00 -2.06120188E+00  7.23837542E+00
  37   37   37     F    9   --   6.09576736E+01  9.15603831E+00 -2.16261727E+00  7.21787168E+00
  38   38   38     F    9   --   7.46157776E+01  9.26695256E+00 -1.74488575E+00  7.18300569E+00
  39   39   39     F    9   --   6.34784232E+01  9.17644626E+00 -2.09513312E+00  7.20721814E+00
  40   40   40     F    9   --   7.83461175E+01  9.27590837E+00 -1.70888170E+00  7.16186997E+00
  41   41   41     F    9   --   6.11862901E+01  9.19866921E+00 -2.23172854E+00  7.20510356E+00
  42   42   42     F    9   --   6.35373357E+01  9.15976269E+00 -2.21640350E+00  7.20711959E+00
  43   43   43     F    9   --   6.60371189E+01  9.26077628E+00 -2.19079477E+00  7.21604940E+00
  44   44   44     F    9   --   8.53367404E+01  9.15161922E+00 -1.68149441E+00  7.16041794E+00
  45   45   45     F    9   --   6.47442389E+01  9.19642160E+00 -2.16925058E+00  7.17809032E+00
  46   46   46     F    9   --   6.52669373E+01  9.18195440E+00 -2.09657794E+00  7.22193882E+00
  47   47   47     Zr   40  --   2.01652635E+02  3.80344505E+01  9.26403662E+00  1.12340678E+01
  48   48   48     Zr   40  --   1.80734003E+02  3.79673192E+01  9.55038810E+00  1.12780546E+01
  49   49   49     In   49  --   1.77321048E+02  4.66991638E+01  6.31238083E+00  1.23080591E+01
  50   50   50     In   49  --   1.68705437E+02  4.64577130E+01  6.23675151E+00  1.22857071E+01
  51   51   51     In   49  --   1.86190966E+02  4.63593004E+01  6.12647541E+00  1.22988612E+01
  52   52   52     In   49  --   1.93018952E+02  5.62248751E+01  6.16017503E+00  1.22916150E+01
  53   53   53     In   49  --   1.56159912E+02  4.66311570E+01  6.36471458E+00  1.23075081E+01
  54   54   54     In   49  --   1.88614460E+02  4.67997184E+01  6.12010596E+00  1.22920833E+01
  55   55   55     Ta   73  --   2.26958951E+02  7.01068662E+01  9.20708991E+00  1.21492887E+01
  56   56   56     Ta   73  --   2.26883565E+02  6.77147821E+01  9.24194687E+00  1.21579285E+01
  57   57   57     Ta   73  --   1.93105499E+02  7.09100209E+01  9.55582302E+00  1.22113117E+01
  58   58   58     Ta   73  --   2.17708761E+02  6.89624157E+01  9.29306042E+00  1.21604113E+01
------------------------------------------------------------------------------------------------
  Sum                            5.52026225E+03  1.06631459E+03  8.32395486E-10  4.76000003E+02
```

critic2 took 18.4 s, reading the grids included, with 16 threads (AMD EPYC).

| Element | Valence | Mean N | Hirshfeld charge (e) | Bader charge (e) |
| --- | --- | --- | --- | --- |
| Zr | 12 | 11.256 | +0.744 | +2.906 |
| Ta | 13 | 12.170 | +0.830 | +3.209 |
| In | 13 | 12.297 | +0.703 | +2.247 |
| F | 7 | 7.196 | -0.196 | -0.699 |

The nominal charges are oxidation states that were assumed with the composition, and not calculated, so they need not be this structure's. Against them the mean Bader charges are Zr +2.91 for +4 (73%), Ta +3.21 for +5 (64%), In +2.25 for +3 (75%) and F -0.70 for -1 (70%).

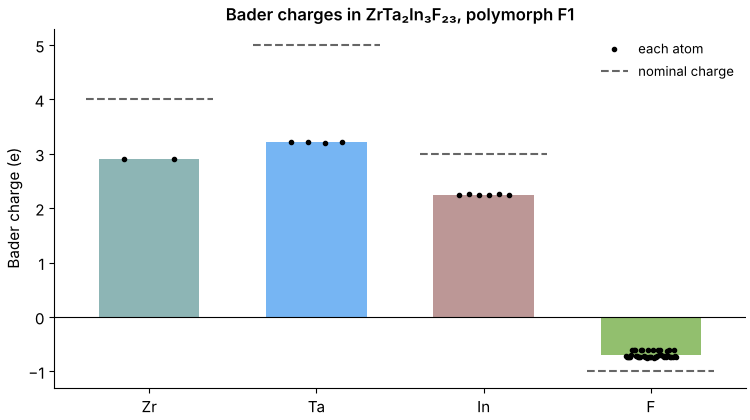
The Bader charge of each atom (dots) and each element's mean (bars), with the assumed nominal charges (dashed).

Neighbours are pairs with no third atom in the sphere that they span, and within 1.2 times either atom's nearest distance, with each distance scaled by the two covalent radii. A contact with under a fifth of the density of the densest one between the same elements is left out, as is one whose line dips twice. Along each pair's straight line the density of all electrons was interpolated, and its least value found. That lies close to the bond critical point of an unbent bond. It is low where closed shells touch, and higher where electrons are shared. Its place divides the distance into two radii.

| Pair | Distance (Å) | In the cell | Least density (e/Å³) | First radius (Å) | Second radius (Å) |
| --- | --- | --- | --- | --- | --- |
| Ta1–F16 | 1.839 | 1 | 1.179 | 0.97 | 0.86 |
| Ta4–F44 | 1.843 | 1 | 1.172 | 0.98 | 0.87 |
| Ta2–F15 | 1.844 | 1 | 1.163 | 0.98 | 0.87 |
| Ta4–F40 | 1.844 | 1 | 1.168 | 0.98 | 0.87 |
| Ta4–F9 | 1.845 | 1 | 1.162 | 0.98 | 0.87 |
| Ta1–F7 | 1.846 | 1 | 1.162 | 0.98 | 0.87 |
| Ta2–F32 | 1.848 | 1 | 1.154 | 0.98 | 0.87 |
| Ta1–F8 | 1.851 | 1 | 1.148 | 0.98 | 0.87 |
| Ta2–F21 | 1.853 | 1 | 1.144 | 0.98 | 0.87 |
| Ta3–F25 | 1.861 | 1 | 1.132 | 0.99 | 0.87 |
| Ta3–F30 | 1.865 | 1 | 1.123 | 0.99 | 0.88 |
| Ta3–F38 | 1.867 | 1 | 1.113 | 0.99 | 0.88 |
| Ta2–F33 | 1.950 | 1 | 0.859 | 1.03 | 0.92 |
| Ta1–F6 | 1.957 | 1 | 0.841 | 1.04 | 0.92 |
| Ta4–F45 | 1.976 | 1 | 0.799 | 1.05 | 0.93 |
| Ta1–F1 | 1.987 | 1 | 0.772 | 1.05 | 0.93 |
| Ta2–F17 | 1.988 | 1 | 0.772 | 1.05 | 0.93 |
| Ta4–F10 | 2.000 | 1 | 0.750 | 1.06 | 0.94 |
| Ta3–F31 | 2.004 | 1 | 0.770 | 1.06 | 0.94 |
| Ta4–F34 | 2.008 | 1 | 0.730 | 1.06 | 0.94 |
| Ta2–F11 | 2.013 | 1 | 0.727 | 1.07 | 0.95 |
| Ta1–F2 | 2.025 | 1 | 0.703 | 1.07 | 0.95 |
| Ta3–F39 | 2.059 | 1 | 0.667 | 1.09 | 0.97 |
| Ta3–F29 | 2.087 | 1 | 0.600 | 1.11 | 0.98 |
| Ta3–F24 | 2.111 | 1 | 0.555 | 1.12 | 0.99 |
| Zr1–F36 | 1.976 | 1 | 0.802 | 1.05 | 0.93 |
| Zr1–F14 | 2.019 | 1 | 0.683 | 1.07 | 0.95 |
| Zr2–F13 | 2.051 | 1 | 0.653 | 1.09 | 0.96 |
| Zr2–F12 | 2.060 | 1 | 0.613 | 1.09 | 0.97 |
| Zr1–F42 | 2.065 | 1 | 0.607 | 1.09 | 0.97 |
| Zr1–F35 | 2.073 | 1 | 0.594 | 1.10 | 0.97 |
| Zr2–F37 | 2.081 | 1 | 0.605 | 1.08 | 1.00 |
| Zr2–F41 | 2.090 | 1 | 0.564 | 1.11 | 0.98 |
| Zr2–F23 | 2.097 | 1 | 0.583 | 1.09 | 1.01 |
| Zr2–F43 | 2.098 | 1 | 0.560 | 1.11 | 0.99 |
| Zr1–F18 | 2.101 | 1 | 0.552 | 1.11 | 0.99 |
| Zr1–F20 | 2.103 | 1 | 0.551 | 1.11 | 0.99 |
| Zr1–F46 | 2.118 | 1 | 0.543 | 1.10 | 1.02 |
| Zr2–F19 | 2.136 | 1 | 0.503 | 1.11 | 1.03 |
| Zr2–F22 | 2.255 | 1 | 0.385 | 1.17 | 1.08 |
| In3–F19 | 2.044 | 1 | 0.593 | 1.06 | 0.98 |
| In2–F12 | 2.045 | 1 | 0.583 | 1.06 | 0.98 |
| In1–F5 | 2.047 | 1 | 0.587 | 1.06 | 0.98 |
| In4–F4 | 2.050 | 1 | 0.583 | 1.07 | 0.98 |
| In2–F22 | 2.053 | 1 | 0.597 | 1.07 | 0.99 |
| In6–F41 | 2.054 | 1 | 0.573 | 1.07 | 0.99 |
| In3–F18 | 2.055 | 1 | 0.574 | 1.07 | 0.99 |
| In4–F28 | 2.059 | 1 | 0.570 | 1.07 | 0.99 |
| In6–F28 | 2.059 | 1 | 0.568 | 1.07 | 0.99 |
| In4–F26 | 2.062 | 1 | 0.562 | 1.07 | 0.99 |
| In6–F27 | 2.065 | 1 | 0.562 | 1.07 | 0.99 |
| In4–F24 | 2.068 | 1 | 0.556 | 1.08 | 0.99 |
| In5–F46 | 2.070 | 1 | 0.563 | 1.08 | 0.99 |
| In1–F3 | 2.073 | 1 | 0.550 | 1.08 | 1.00 |
| In3–F5 | 2.073 | 1 | 0.547 | 1.08 | 1.00 |
| In4–F29 | 2.074 | 1 | 0.549 | 1.08 | 1.00 |
| In6–F43 | 2.074 | 1 | 0.549 | 1.08 | 1.00 |
| In3–F3 | 2.077 | 1 | 0.545 | 1.08 | 1.00 |
| In3–F4 | 2.077 | 1 | 0.543 | 1.08 | 1.00 |
| In5–F35 | 2.078 | 1 | 0.539 | 1.08 | 1.00 |
| In6–F26 | 2.081 | 1 | 0.532 | 1.08 | 1.00 |
| In1–F27 | 2.099 | 1 | 0.512 | 1.09 | 1.01 |
| In6–F42 | 2.099 | 1 | 0.513 | 1.09 | 1.01 |
| In5–F23 | 2.102 | 1 | 0.521 | 1.09 | 1.01 |
| In3–F20 | 2.104 | 1 | 0.507 | 1.09 | 1.01 |
| In2–F14 | 2.115 | 1 | 0.484 | 1.10 | 1.02 |
| In1–F2 | 2.128 | 1 | 0.471 | 1.11 | 1.02 |
| In2–F11 | 2.139 | 1 | 0.458 | 1.11 | 1.03 |
| In5–F34 | 2.142 | 1 | 0.449 | 1.11 | 1.03 |
| In4–F1 | 2.145 | 1 | 0.447 | 1.12 | 1.03 |
| In5–F37 | 2.149 | 1 | 0.461 | 1.12 | 1.03 |
| In2–F13 | 2.165 | 1 | 0.442 | 1.13 | 1.04 |
| In1–F39 | 2.179 | 1 | 0.430 | 1.13 | 1.05 |
| In2–F17 | 2.193 | 1 | 0.393 | 1.14 | 1.05 |
| In2–F10 | 2.198 | 1 | 0.392 | 1.14 | 1.06 |
| In1–F31 | 2.203 | 1 | 0.402 | 1.15 | 1.06 |
| In5–F45 | 2.210 | 1 | 0.377 | 1.15 | 1.06 |
| In1–F6 | 2.239 | 1 | 0.348 | 1.16 | 1.07 |
| In5–F33 | 2.295 | 1 | 0.299 | 1.19 | 1.10 |

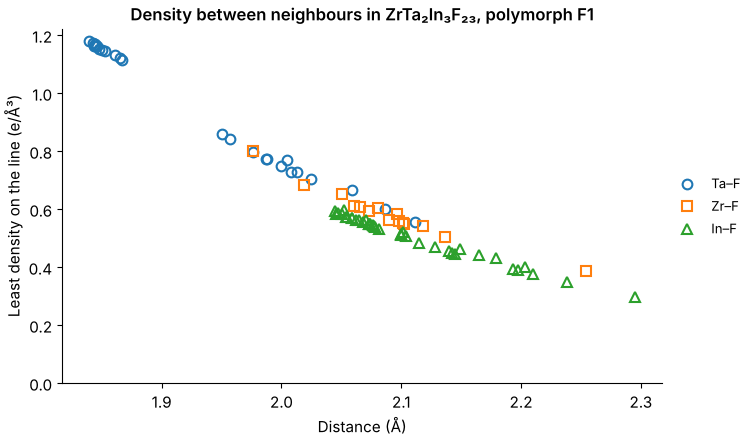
The least electron density on the straight line between each pair of neighbours, against their distance.

This is the density in e/Å³ along the densest contact of each pair of elements, against the share of the way from the first atom to the second.

| Share | Ta–F, 1.84 Å | Zr–F, 1.98 Å | In–F, 2.05 Å |
| --- | --- | --- | --- |
| 0.15 | 126 | 45.4 | 30.5 |
| 0.20 | 38.7 | 11.7 | 19.8 |
| 0.25 | 15.3 | 5.81 | 11.4 |
| 0.30 | 7.92 | 3.88 | 5.66 |
| 0.35 | 4.48 | 2.54 | 2.71 |
| 0.40 | 2.61 | 1.62 | 1.37 |
| 0.45 | 1.65 | 1.07 | 0.802 |
| 0.50 | 1.24 | 0.832 | 0.611 |
| 0.55 | 1.2 | 0.825 | 0.628 |
| 0.60 | 1.45 | 1.03 | 0.816 |
| 0.65 | 2.02 | 1.51 | 1.23 |
| 0.70 | 3 | 2.35 | 1.99 |
| 0.75 | 4.6 | 3.81 | 3.32 |
| 0.80 | 7.05 | 6.17 | 5.56 |
| 0.85 | 10.3 | 9.52 | 8.88 |

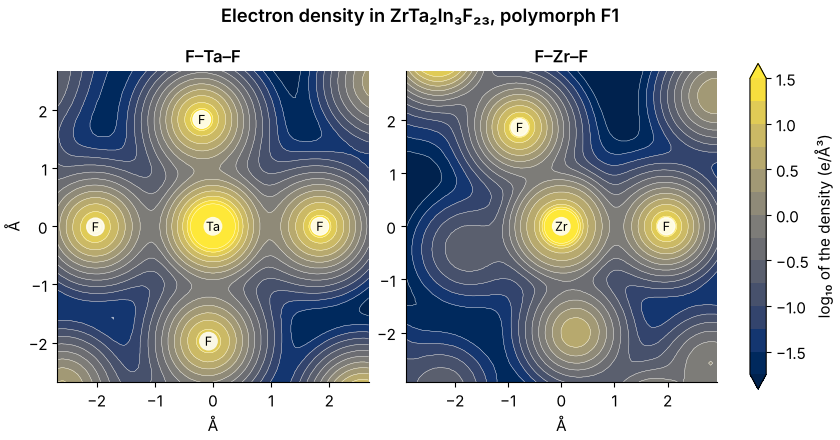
The density of all electrons in planes through F–Ta–F and F–Zr–F, with contours a quarter of a decade apart. Atoms within 0.35 Å of a plane are labelled.

The electron localisation function, ELF, is near 1 where electrons pair, 0.5 in a uniform gas, and near 0 between closed shells. It was found from the smooth valence orbitals on a grid of 32×60×98 points, so it is only qualitative near a nucleus, and means nothing inside the cores. These are its values along the same lines.

| Share | Ta–F | Zr–F | In–F |
| --- | --- | --- | --- |
| 0.25 | 0.85 | 0.85 | 0.04 |
| 0.30 | 0.83 | 0.86 | 0.10 |
| 0.35 | 0.75 | 0.80 | 0.16 |
| 0.40 | 0.56 | 0.61 | 0.17 |
| 0.45 | 0.33 | 0.36 | 0.15 |
| 0.50 | 0.23 | 0.22 | 0.14 |
| 0.55 | 0.30 | 0.27 | 0.24 |
| 0.60 | 0.51 | 0.48 | 0.48 |
| 0.65 | 0.70 | 0.70 | 0.71 |
| 0.70 | 0.80 | 0.80 | 0.80 |
| 0.75 | 0.79 | 0.81 | 0.81 |

| Pair | Mean ELF where the density is least |
| --- | --- |
| Ta–F | 0.22 |
| Zr–F | 0.16 |
| In–F | 0.12 |

Its maxima above 0.6 that lie over 0.45 Å from every nucleus mark bonding pairs, lone pairs, or the closed outer shell of an anion or a cation. One this close to a heavy atom can lie inside its core. In a void with almost no density the function is unreliable. Those over 0.5 Å beyond the nearest atom's covalent radius aren't listed. This is the highest beside each site.

| Nearest site | ELF | Fractional position | Distance (Å) | Next nearest | Its distance (Å) |
| --- | --- | --- | --- | --- | --- |
| Zr1 | 0.89 | 0.562 0.117 0.347 | 0.56 | F42 | 1.85 |
| Zr2 | 0.89 | 0.031 0.700 0.378 | 0.60 | F22 | 1.66 |
| Ta3 | 0.87 | 0.438 0.067 0.867 | 0.50 | F38 | 1.63 |
| Ta4 | 0.87 | 0.750 0.950 0.663 | 0.49 | F40 | 1.58 |
| Ta2 | 0.87 | 0.156 0.450 0.643 | 0.46 | F32 | 1.58 |
| Ta1 | 0.87 | 0.812 0.567 0.908 | 0.49 | F2 | 1.56 |
| F31 | 0.86 | 0.188 0.300 0.888 | 0.58 | F6 | 2.31 |
| F39 | 0.86 | 0.719 0.233 0.010 | 0.53 | F5 | 2.37 |
| F46 | 0.86 | 0.531 0.167 0.490 | 0.57 | In5 | 2.35 |
| F13 | 0.86 | 0.688 0.533 0.316 | 0.53 | Zr2 | 2.39 |
| F29 | 0.86 | 0.531 0.933 0.969 | 0.59 | In4 | 2.28 |
| F24 | 0.86 | 0.188 0.133 0.000 | 0.54 | F31 | 2.23 |
| F8 | 0.86 | 0.469 0.667 0.857 | 0.54 | Ta1 | 2.38 |
| F16 | 0.86 | 0.062 0.633 0.776 | 0.55 | F21 | 2.28 |
| F15 | 0.86 | 0.500 0.417 0.735 | 0.56 | F7 | 2.19 |
| F22 | 0.86 | 0.938 0.767 0.490 | 0.56 | In2 | 2.28 |
| F7 | 0.86 | 0.719 0.333 0.837 | 0.54 | F38 | 2.35 |
| F5 | 0.86 | 0.062 0.300 0.061 | 0.53 | In3 | 2.18 |
| F9 | 0.86 | 0.500 0.867 0.745 | 0.53 | Ta4 | 2.36 |
| F40 | 0.86 | 0.094 0.850 0.673 | 0.56 | F21 | 2.26 |
| F44 | 0.86 | 0.812 0.167 0.714 | 0.53 | Ta4 | 2.35 |
| F3 | 0.86 | 0.594 0.400 0.163 | 0.56 | In1 | 2.24 |
| F37 | 0.86 | 0.844 0.900 0.347 | 0.53 | F42 | 2.21 |
| F32 | 0.86 | 0.812 0.367 0.673 | 0.54 | Ta2 | 2.37 |
| F4 | 0.86 | 0.812 0.083 0.143 | 0.55 | In4 | 2.18 |
| F43 | 0.86 | 0.875 0.683 0.204 | 0.58 | Zr2 | 2.33 |
| F27 | 0.86 | 0.281 0.600 0.122 | 0.55 | In6 | 2.23 |
| F23 | 0.86 | 0.406 0.850 0.449 | 0.53 | F45 | 2.37 |
| F21 | 0.86 | 0.156 0.667 0.633 | 0.53 | Ta2 | 2.28 |
| F38 | 0.86 | 0.812 0.083 0.878 | 0.55 | Ta3 | 2.17 |
| F35 | 0.86 | 0.969 0.183 0.398 | 0.55 | In5 | 2.19 |
| F28 | 0.85 | 0.750 0.767 0.071 | 0.58 | In4 | 2.28 |
| F2 | 0.85 | 0.781 0.567 0.020 | 0.54 | In1 | 2.29 |
| F11 | 0.85 | 0.938 0.400 0.490 | 0.54 | Ta2 | 2.26 |
| F42 | 0.85 | 0.750 0.017 0.255 | 0.55 | Zr1 | 2.27 |
| F12 | 0.85 | 0.250 0.533 0.398 | 0.56 | Zr2 | 2.25 |
| F19 | 0.85 | 0.219 0.533 0.255 | 0.53 | F41 | 2.25 |
| F25 | 0.85 | 0.156 0.900 0.867 | 0.57 | Ta3 | 2.23 |
| F26 | 0.85 | 0.281 0.967 0.133 | 0.55 | In4 | 2.16 |
| F41 | 0.85 | 0.375 0.817 0.296 | 0.54 | In6 | 2.15 |
| F1 | 0.85 | 0.094 0.767 0.969 | 0.55 | Ta1 | 2.22 |
| F30 | 0.85 | 0.312 0.100 0.755 | 0.53 | Ta3 | 2.21 |
| F18 | 0.85 | 0.875 0.317 0.316 | 0.56 | In3 | 2.26 |
| F36 | 0.85 | 0.156 0.000 0.296 | 0.55 | Zr1 | 2.44 |
| F10 | 0.85 | 0.500 0.733 0.571 | 0.54 | Ta4 | 2.16 |
| F34 | 0.85 | 0.750 0.000 0.520 | 0.55 | Ta4 | 2.16 |
| F20 | 0.85 | 0.406 0.267 0.224 | 0.59 | F18 | 2.27 |
| F6 | 0.85 | 0.250 0.583 0.959 | 0.53 | Ta1 | 2.16 |
| F45 | 0.85 | 0.312 0.017 0.602 | 0.54 | Ta4 | 2.25 |
| F17 | 0.85 | 0.500 0.417 0.551 | 0.56 | Ta2 | 2.14 |
| F14 | 0.85 | 0.438 0.350 0.418 | 0.57 | Zr1 | 2.18 |
| F33 | 0.85 | 0.219 0.217 0.592 | 0.54 | Ta2 | 2.10 |

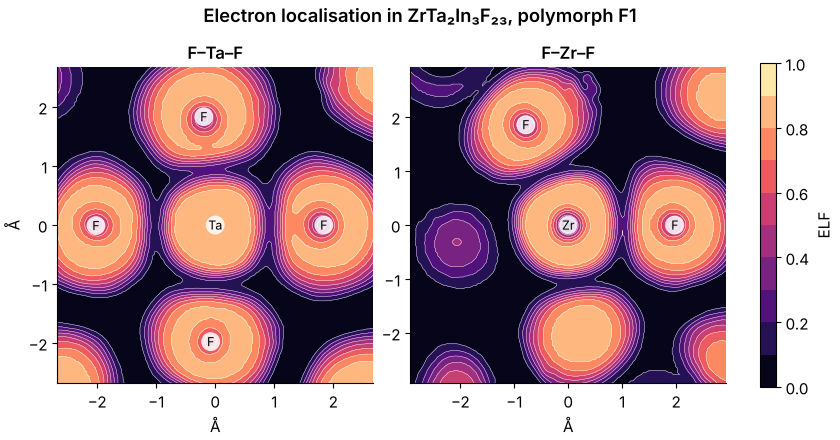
The electron localisation function of the valence electrons in planes through F–Ta–F and F–Zr–F. Atoms within 0.35 Å of a plane are labelled, and values inside their cores mean nothing. Any specks or ragged edges where the density is low are numerical noise.

VASP averages an electron's electrostatic energy in the smooth density over a small sphere round each nucleus. Between atoms of one element, a lower energy tends to bind the core electrons more tightly. It isn't a core level, which also feels exchange and correlation, and the true shape of the atom's own shells inside its sphere. So calculated core levels can split by more or less. These are VASP's values in eV, with the atoms in order of atomic number.

```
 average (electrostatic) potential at core
       1-121.5582       2-121.4879       3-120.2856       4-120.5258       5-120.5884
       6-121.4581       7-121.2233       8-121.1736       9-120.9202      10-121.0896
      11-121.2957      12-120.6846      13-120.4088      14-120.6452      15-121.1677
      16-121.3656      17-121.3225      18-120.4040      19-120.2344      20-120.4706
      21-120.8531      22-119.9918      23-120.2537      24-120.8920      25-120.3678
      26-120.4976      27-120.2670      28-120.4365      29-120.6948      30-120.1828
      31-120.8982      32-121.0139      33-121.2115      34-121.1125      35-120.5837
      36-119.8871      37-120.2924      38-120.4280      39-120.6357      40-120.7538
      41-120.5501      42-120.6485      43-120.4143      44-120.8000      45-121.1137
      46-120.3777      47-113.0914      48-113.1341      49 -82.0363      50 -82.0193
      51 -81.5242      52 -81.8964      53 -81.9285      54 -81.5974      55-100.9853
      56-100.7617      57-100.4473      58-100.5960
```

| Site | Energy at the core (eV) | Below the element's mean (eV) | Madelung potential of the Bader charges (V) | Of the nominal charges (V) |
| --- | --- | --- | --- | --- |
| Zr1 | -113.091 | -0.02 | -26.42 | -36.04 |
| Zr2 | -113.134 | +0.02 | -26.34 | -35.97 |
| Ta1 | -100.985 | +0.29 | -28.86 | -44.82 |
| Ta2 | -100.762 | +0.06 | -29.07 | -45.06 |
| Ta3 | -100.447 | -0.25 | -29.38 | -45.40 |
| Ta4 | -100.596 | -0.10 | -29.32 | -45.61 |
| In1 | -82.036 | +0.20 | -20.93 | -27.86 |
| In2 | -82.019 | +0.19 | -20.99 | -28.01 |
| In3 | -81.524 | -0.31 | -21.63 | -28.82 |
| In4 | -81.896 | +0.06 | -21.18 | -28.22 |
| In5 | -81.928 | +0.09 | -21.05 | -28.14 |
| In6 | -81.597 | -0.24 | -21.63 | -28.84 |
| F1 | -121.558 | +0.83 | +10.47 | +15.34 |
| F2 | -121.488 | +0.76 | +10.89 | +15.86 |
| F3 | -120.286 | -0.44 | +8.93 | +12.16 |
| F4 | -120.526 | -0.20 | +9.28 | +12.75 |
| F5 | -120.588 | -0.14 | +9.38 | +12.79 |
| F6 | -121.458 | +0.73 | +10.35 | +15.29 |
| F7 | -121.223 | +0.50 | +8.07 | +12.72 |
| F8 | -121.174 | +0.45 | +8.08 | +12.72 |
| F9 | -120.920 | +0.19 | +7.54 | +11.65 |
| F10 | -121.090 | +0.36 | +10.31 | +14.92 |
| F11 | -121.296 | +0.57 | +10.70 | +15.64 |
| F12 | -120.685 | -0.04 | +9.95 | +13.70 |
| F13 | -120.409 | -0.32 | +9.59 | +13.23 |
| F14 | -120.645 | -0.08 | +9.63 | +13.42 |
| F15 | -121.168 | +0.44 | +7.88 | +12.16 |
| F16 | -121.366 | +0.64 | +7.91 | +12.25 |
| F17 | -121.323 | +0.59 | +10.44 | +15.21 |
| F18 | -120.404 | -0.32 | +9.56 | +13.18 |
| F19 | -120.234 | -0.49 | +9.16 | +12.62 |
| F20 | -120.471 | -0.26 | +9.71 | +13.35 |
| F21 | -120.853 | +0.13 | +7.77 | +12.16 |
| F22 | -119.992 | -0.74 | +9.49 | +12.91 |
| F23 | -120.254 | -0.47 | +9.78 | +13.50 |
| F24 | -120.892 | +0.16 | +10.35 | +15.01 |
| F25 | -120.368 | -0.36 | +7.12 | +11.33 |
| F26 | -120.498 | -0.23 | +9.37 | +12.69 |
| F27 | -120.267 | -0.46 | +8.78 | +11.95 |
| F28 | -120.436 | -0.29 | +9.15 | +12.44 |
| F29 | -120.695 | -0.03 | +9.84 | +14.24 |
| F30 | -120.183 | -0.54 | +7.02 | +10.83 |
| F31 | -120.898 | +0.17 | +9.65 | +14.25 |
| F32 | -121.014 | +0.29 | +7.95 | +12.42 |
| F33 | -121.212 | +0.48 | +9.86 | +14.63 |
| F34 | -121.112 | +0.38 | +10.38 | +15.01 |
| F35 | -120.584 | -0.14 | +9.72 | +13.44 |
| F36 | -119.887 | -0.84 | +9.18 | +12.82 |
| F37 | -120.292 | -0.44 | +9.87 | +13.51 |
| F38 | -120.428 | -0.30 | +7.79 | +12.30 |
| F39 | -120.636 | -0.09 | +10.13 | +14.99 |
| F40 | -120.754 | +0.03 | +7.42 | +11.66 |
| F41 | -120.550 | -0.18 | +9.81 | +13.46 |
| F42 | -120.648 | -0.08 | +9.81 | +13.56 |
| F43 | -120.414 | -0.31 | +9.53 | +13.07 |
| F44 | -120.800 | +0.07 | +7.25 | +11.43 |
| F45 | -121.114 | +0.39 | +9.93 | +14.40 |
| F46 | -120.378 | -0.35 | +9.53 | +13.12 |

The Madelung potentials are Ewald sums over point charges at the other nuclei. A higher one binds electrons more tightly, but it leaves out the atom's own charge and the shapes of its neighbours, so it need not follow small shifts. Their energy, E = ½ Σ qV, is -9.59 eV per atom with the Bader charges and -19.95 with the nominal ones.

## Thermal expansion and heat capacity of polymorph F1

The phonons here are calculated in the learned interatomic potential that was used for the structure search.

A harmonic crystal doesn't expand. A real one does because its frequencies change with strain, so that straining it can lower the phonons' free energy at the cost of some elastic energy. Two routes are taken. The first expands to first order about the static structure, which gives every direction. The second finds the least of the free energy over several volumes, which also gives the bulk modulus against temperature, but it keeps the static shape of the cell at each volume. Neither includes the change of frequency that the phonons' own amplitudes bring.

Polymorph F1's values are those of ordering F1-1 (P1, 58 atoms) alone. It stands for 100% of the weight at 300 K, which is its own and that of any other orderings that weren't calculated and are assigned to it. It is periodic, so disorder among the sites isn't included.

### Polymorph F1

The ordering (P1, 58 atoms) was taken from DFT and relaxed again in the learned potential, since phonons need a structure at rest in the forces that are used. Its volume went from 14.104 to 14.389 Å³ per atom, a change of 2.0%, and the furthest that an atom moved within the cell was 0.195 Å. The conventional cell is then a = 5.341, b = 9.755 and c = 16.587 Å, with α = 101.0°, β = 98.5° and γ = 94.2°.

The force constants come from moving each of the 58 atoms of the primitive cell by ±0.02 Å along three axes, in a supercell of 3016 atoms whose shortest repeat is 37.3 Å. On a mesh of 12×6×4 wave vectors, which avoids Γ, the frequencies reach 23.01 THz and average 8.84 THz. As interpolated, the lowest is imaginary, at 0.54i THz, and the 0.04% of the modes that are imaginary or under 0.1 THz are left out of every sum.

The softest interpolated modes were calculated again in supercells that hold their wave vectors, which are given in the conventional cell's reciprocal axes.

| q | Atoms in the supercell | Lowest mode as interpolated (THz) | Calculated directly (THz) |
| --- | --- | --- | --- |
| (−1/9, −1/9, 1/9) | 522 | 0.57i | 0.36 |
| (1/8, 1/8, −1/8) | 464 | 0.53i | 0.41 |

The mesh's modes are spread as follows, per atom of the crystal. Each mode is divided among the elements by their shares of its kinetic energy.

| Frequency (THz) | All | F | Zr | In | Ta |
| --- | --- | --- | --- | --- | --- |
| 0.00 to 0.77 | 0.0184 | 0.0070 | 0.0013 | 0.0048 | 0.0054 |
| 0.77 to 1.53 | 0.1284 | 0.0620 | 0.0036 | 0.0200 | 0.0428 |
| 1.53 to 2.30 | 0.1821 | 0.1110 | 0.0058 | 0.0250 | 0.0403 |
| 2.30 to 3.07 | 0.1916 | 0.1382 | 0.0078 | 0.0285 | 0.0171 |
| 3.07 to 3.84 | 0.1548 | 0.1122 | 0.0061 | 0.0259 | 0.0107 |
| 3.84 to 4.60 | 0.1704 | 0.1239 | 0.0041 | 0.0337 | 0.0086 |
| 4.60 to 5.37 | 0.2026 | 0.1538 | 0.0058 | 0.0357 | 0.0073 |
| 5.37 to 6.14 | 0.1687 | 0.1328 | 0.0060 | 0.0249 | 0.0049 |
| 6.14 to 6.91 | 0.1594 | 0.1228 | 0.0059 | 0.0190 | 0.0117 |
| 6.91 to 7.67 | 0.1788 | 0.1404 | 0.0053 | 0.0179 | 0.0152 |
| 7.67 to 8.44 | 0.1835 | 0.1539 | 0.0057 | 0.0182 | 0.0058 |
| 8.44 to 9.21 | 0.1809 | 0.1519 | 0.0076 | 0.0160 | 0.0055 |
| 9.21 to 9.97 | 0.1098 | 0.0886 | 0.0079 | 0.0113 | 0.0020 |
| 9.97 to 10.74 | 0.0684 | 0.0513 | 0.0091 | 0.0070 | 0.0010 |
| 10.74 to 11.51 | 0.0389 | 0.0340 | 0.0021 | 0.0023 | 0.0005 |
| 11.51 to 12.28 | 0.0257 | 0.0233 | 0.0013 | 0.0010 | 0.0001 |
| 12.28 to 13.04 | 0.0457 | 0.0412 | 0.0027 | 0.0014 | 0.0005 |
| 13.04 to 13.81 | 0.0770 | 0.0721 | 0.0019 | 0.0021 | 0.0008 |
| 13.81 to 14.58 | 0.0963 | 0.0894 | 0.0034 | 0.0026 | 0.0009 |
| 14.58 to 15.34 | 0.0983 | 0.0916 | 0.0024 | 0.0030 | 0.0013 |
| 15.34 to 16.11 | 0.0851 | 0.0788 | 0.0016 | 0.0034 | 0.0013 |
| 16.11 to 16.88 | 0.0682 | 0.0611 | 0.0026 | 0.0019 | 0.0027 |
| 16.88 to 17.65 | 0.0192 | 0.0173 | 0.0002 | 0.0005 | 0.0011 |
| 17.65 to 18.41 | 0.0186 | 0.0175 | 0.0003 | 0.0005 | 0.0003 |
| 18.41 to 19.18 | 0.0732 | 0.0681 | 0.0017 | 0.0019 | 0.0014 |
| 19.18 to 19.95 | 0.0656 | 0.0613 | 0.0011 | 0.0012 | 0.0020 |
| 19.95 to 20.72 | 0.0293 | 0.0261 | 0.0000 | 0.0001 | 0.0031 |
| 20.72 to 21.48 | 0.0521 | 0.0469 | 0.0000 | 0.0000 | 0.0051 |
| 21.48 to 22.25 | 0.0560 | 0.0508 | 0.0000 | 0.0001 | 0.0051 |
| 22.25 to 23.02 | 0.0517 | 0.0497 | 0.0000 | 0.0001 | 0.0020 |

#### Heat capacity and entropy

With x = hν/kT, a mode adds k·x²eˣ/(eˣ − 1)² to the heat capacity, k[x/(eˣ − 1) − ln(1 − e⁻ˣ)] to the entropy, and hν/2 + kT ln(1 − e⁻ˣ) to the free energy. These are averaged over the mesh, and given per atom. The mean square frequency is 113.36 THz², which corresponds to a Debye temperature of (h/k)·√(5⟨ν²⟩/3) = 660 K.

| T (K) | Free energy (meV) | Energy (meV) | Entropy (k) | Cv (k) | Cv (J/(g K)) |
| --- | --- | --- | --- | --- | --- |
| 0 | 54.85 | 54.85 | 0.0000 | 0.0000 | 0.0000 |
| 30 | 54.73 | 55.11 | 0.1443 | 0.2859 | 0.0558 |
| 40 | 54.56 | 55.42 | 0.2473 | 0.4383 | 0.0856 |
| 50 | 54.30 | 55.86 | 0.3616 | 0.5915 | 0.1155 |
| 75 | 53.19 | 57.53 | 0.6716 | 0.9556 | 0.1866 |
| 100 | 51.40 | 59.94 | 0.9907 | 1.2686 | 0.2478 |
| 125 | 48.93 | 62.96 | 1.3026 | 1.5281 | 0.2985 |
| 150 | 45.80 | 66.49 | 1.6008 | 1.7430 | 0.3404 |
| 200 | 37.70 | 74.75 | 2.1500 | 2.0706 | 0.4044 |
| 250 | 27.36 | 84.19 | 2.6381 | 2.2989 | 0.4490 |
| 300 | 15.04 | 94.46 | 3.0722 | 2.4593 | 0.4803 |
| 350 | 0.95 | 105.32 | 3.4604 | 2.5739 | 0.5027 |
| 400 | −14.72 | 116.60 | 3.8098 | 2.6574 | 0.5190 |
| 450 | −31.83 | 128.19 | 4.1266 | 2.7195 | 0.5312 |
| 500 | −50.24 | 140.01 | 4.4157 | 2.7667 | 0.5404 |
| 600 | −90.55 | 164.16 | 4.9263 | 2.8319 | 0.5531 |
| 700 | −134.94 | 188.75 | 5.3662 | 2.8735 | 0.5612 |
| 800 | −182.88 | 213.64 | 5.7519 | 2.9015 | 0.5667 |
| 900 | −233.95 | 238.74 | 6.0948 | 2.9211 | 0.5705 |
| 1000 | −287.83 | 263.97 | 6.4034 | 2.9354 | 0.5733 |

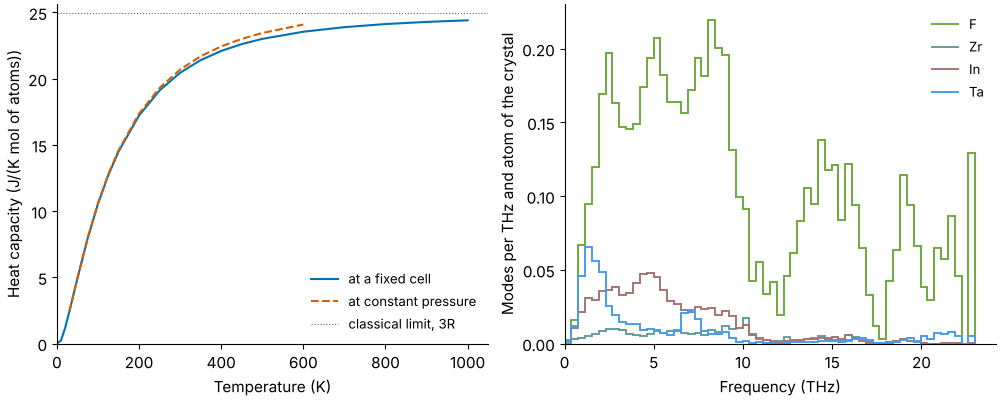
The lattice's heat capacity in F1 (left), and the density of the phonons from which it comes, divided among the elements by their shares of each mode's kinetic energy (right). The curve at constant pressure ends before the strain from warming passes 1.7% in the mean or 3% in one direction.

#### Stiffness

The cell was strained by ±0.6% in each of the six Voigt directions, with shears as engineering strains, and its atoms were relaxed each time. x, y and z are the Cartesian axes in which the conventional cell's unit vectors are a = (1.000, 0.000, 0.000), b = (−0.073, 0.997, −0.001), c = (−0.148, −0.200, 0.969). Stresses are in GPa, and positive in tension.

| Strain | xx | yy | zz | yz | xz | xy | Energy (meV/atom) | Largest shift (Å) |
| --- | --- | --- | --- | --- | --- | --- | --- | --- |
| +xx | 0.229 | 0.043 | 0.040 | −0.017 | −0.005 | −0.021 | 0.062 | 0.035 |
| −xx | −0.236 | −0.043 | −0.044 | 0.020 | 0.006 | 0.019 | 0.063 | 0.034 |
| +yy | 0.042 | 0.383 | 0.082 | 0.041 | −0.006 | −0.017 | 0.106 | 0.028 |
| −yy | −0.044 | −0.390 | −0.091 | −0.046 | 0.006 | 0.017 | 0.107 | 0.028 |
| +zz | 0.038 | 0.081 | 0.198 | 0.036 | −0.003 | −0.017 | 0.057 | 0.042 |
| −zz | −0.046 | −0.093 | −0.222 | −0.038 | 0.004 | 0.018 | 0.061 | 0.041 |
| +yz | −0.019 | 0.042 | 0.035 | 0.044 | 0.004 | −0.010 | 0.015 | 0.033 |
| −yz | 0.018 | −0.044 | −0.039 | −0.046 | −0.002 | 0.009 | 0.015 | 0.032 |
| +xz | −0.008 | −0.007 | −0.007 | 0.004 | 0.056 | −0.019 | 0.018 | 0.049 |
| −xz | 0.003 | 0.006 | 0.000 | −0.002 | −0.055 | 0.019 | 0.018 | 0.050 |
| +xy | −0.020 | −0.017 | −0.017 | −0.008 | −0.019 | 0.108 | 0.032 | 0.025 |
| −xy | 0.019 | 0.018 | 0.017 | 0.010 | 0.018 | −0.109 | 0.032 | 0.025 |

Each column of the stiffness is the difference between two such stresses over 0.012. So C₁₁ = (0.229 − (−0.236))/0.012 = 38.7 GPa. Making the matrix symmetric and giving it the relaxed structure's symmetry changes no entry by more than 0.1 GPa.

| C (GPa) | xx | yy | zz | yz | xz | xy |
| --- | --- | --- | --- | --- | --- | --- |
| xx | 38.7 | 7.2 | 7.0 | −3.1 | −0.9 | −3.3 |
| yy | 7.2 | 64.4 | 14.4 | 7.2 | −1.0 | −2.9 |
| zz | 7.0 | 14.4 | 35.0 | 6.2 | −0.5 | −2.9 |
| yz | −3.1 | 7.2 | 6.2 | 7.5 | 0.5 | −1.5 |
| xz | −0.9 | −1.0 | −0.5 | 0.5 | 9.3 | −3.1 |
| xy | −3.3 | −2.9 | −2.9 | −1.5 | −3.1 | 18.1 |

Its least eigenvalue is 5.0 GPa, so it resists every strain. Its inverse is the compliance S, and one over the sum of S's upper left nine entries is the static bulk modulus under even pressure, 18.3 GPa.

#### Grüneisen parameters

The force constants were calculated again in each of the twelve strained cells. A mode with eigenvector e and angular frequency ω then has γᵢ = −⟨e|∂D/∂εᵢ|e⟩/(2ω²) = −∂ln ω/∂εᵢ, where D is the dynamical matrix, and its volume parameter is the mean of γ along x, y and z. The optical modes at Γ are these. Modes within 0.005 THz share their mean. No separate long-range electric term is added to the phonons, so the splitting of longitudinal from transverse optical modes is missing at Γ and rough near it.

| Mode | THz | Mostly | γ xx | γ yy | γ zz | γ volume |
| --- | --- | --- | --- | --- | --- | --- |
| 4 | 1.00 | F 54% | −0.37 | 1.01 | 0.67 | 0.44 |
| 5 | 1.06 | F 49% | −1.91 | −2.58 | 3.28 | −0.40 |
| 6 | 1.09 | F 47% | −3.22 | −0.25 | 2.54 | −0.31 |
| 7 | 1.22 | F 48% | −0.56 | 1.59 | 2.72 | 1.25 |
| 8 | 1.23 | F 76% | −1.95 | 5.10 | 3.64 | 2.27 |
| 9 | 1.35 | F 47% | −1.93 | 0.68 | 3.19 | 0.65 |
| 10 | 1.42 | F 44% | 0.76 | 0.07 | 2.62 | 1.15 |
| 11 | 1.49 | F 50% | 2.06 | 1.54 | 2.97 | 2.19 |
| 12 | 1.55 | F 54% | −0.53 | 1.12 | 3.77 | 1.45 |
| 13 | 1.66 | F 52% | 0.14 | 0.30 | 1.80 | 0.75 |
| 14 | 1.76 | F 81% | 4.24 | −1.11 | 2.30 | 1.81 |
| 15 | 1.88 | F 73% | 4.16 | 0.65 | 2.81 | 2.54 |
| 16 | 1.94 | F 77% | 2.73 | 1.61 | 4.06 | 2.80 |
| 17 | 1.98 | F 68% | 1.46 | −0.23 | 1.75 | 0.99 |
| 18 | 2.07 | F 56% | 0.54 | 1.85 | 1.79 | 1.39 |
| 19 | 2.13 | F 70% | −0.14 | −0.31 | 1.96 | 0.50 |
| 20 | 2.19 | F 62% | 0.45 | 1.47 | 1.63 | 1.18 |
| 21 | 2.26 | F 69% | −0.55 | 1.19 | 2.16 | 0.93 |
| 22 | 2.32 | F 69% | 0.65 | 2.12 | 2.27 | 1.68 |
| 23 | 2.39 | F 88% | 2.19 | 1.30 | 2.03 | 1.84 |
| 24 | 2.43 | F 75% | 1.76 | 2.07 | 2.47 | 2.10 |
| 25 | 2.46 | F 76% | 1.27 | 1.30 | 1.50 | 1.36 |
| 26 | 2.58 | F 78% | 2.27 | 1.51 | 1.99 | 1.92 |
| 27 | 2.62 | F 73% | 1.41 | 1.25 | 2.00 | 1.56 |
| 28 | 2.71 | F 73% | 0.89 | 1.11 | 1.61 | 1.21 |
| 29 | 2.83 | F 83% | 0.50 | 1.73 | 1.82 | 1.35 |
| 30 | 2.92 | F 69% | −0.30 | 0.04 | 1.30 | 0.34 |
| 31 | 3.02 | F 72% | 0.83 | 1.57 | 1.22 | 1.21 |
| 32 | 3.11 | F 64% | 0.56 | 1.41 | 1.30 | 1.09 |
| 33 | 3.17 | F 78% | 0.62 | 1.47 | 1.27 | 1.12 |
| 34 | 3.30 | F 65% | 0.27 | 0.77 | 0.74 | 0.59 |
| 35 | 3.32 | F 72% | 0.22 | 0.33 | 0.63 | 0.39 |
| 36 | 3.54 | F 84% | 1.14 | 0.26 | 1.49 | 0.96 |
| 37 | 3.58 | F 70% | 1.14 | 1.35 | 1.10 | 1.20 |
| 38 | 3.60 | F 73% | 0.09 | 1.06 | 0.71 | 0.62 |
| 39 | 3.68 | F 71% | 0.83 | 1.23 | 0.95 | 1.00 |
| 40 | 3.82 | F 82% | −0.24 | 0.99 | 0.88 | 0.54 |
| 41 | 3.88 | F 78% | 0.97 | 1.43 | 0.81 | 1.07 |
| 42 | 4.02 | F 63% | 0.49 | 0.99 | 0.57 | 0.68 |
| 43 | 4.11 | F 75% | 0.82 | 1.10 | 0.93 | 0.95 |
| 44 | 4.25 | F 81% | 0.26 | 0.01 | 0.64 | 0.30 |
| 45 | 4.28 | F 78% | −0.32 | 0.73 | 0.56 | 0.32 |
| 46 | 4.32 | F 85% | 0.51 | 1.14 | 0.88 | 0.85 |
| 47 | 4.44 | F 79% | 0.19 | 0.55 | 0.78 | 0.50 |
| 48 | 4.45 | F 70% | −0.06 | 0.69 | 0.06 | 0.23 |
| 49 | 4.58 | F 72% | −0.16 | 0.24 | 0.67 | 0.25 |
| 50 | 4.63 | F 77% | 0.64 | 0.61 | 0.27 | 0.51 |
| 51 | 4.72 | F 73% | 0.43 | 0.19 | 0.24 | 0.29 |
| 52 | 4.78 | F 64% | −0.18 | 0.54 | 0.56 | 0.31 |
| 53 | 4.83 | F 72% | 0.13 | 0.50 | 0.48 | 0.37 |
| 54 | 4.96 | F 64% | 0.31 | 0.13 | 0.18 | 0.21 |
| 55 | 4.98 | F 65% | 0.76 | 0.38 | 0.23 | 0.46 |
| 56 | 5.04 | F 78% | 0.79 | 0.03 | 0.41 | 0.41 |
| 57 | 5.06 | F 62% | −0.44 | 0.85 | 0.56 | 0.32 |
| 58 | 5.13 | F 89% | 0.65 | 0.27 | 0.12 | 0.35 |
| 59 | 5.26 | F 79% | 0.90 | 0.77 | 0.17 | 0.61 |
| 60 | 5.33 | F 81% | 0.57 | 0.08 | 0.45 | 0.37 |
| 61 | 5.39 | F 80% | 0.68 | 0.56 | 0.19 | 0.48 |
| 62 | 5.46 | F 78% | 0.29 | −0.08 | 0.51 | 0.24 |
| 63 | 5.50 | F 77% | 0.24 | −0.06 | 0.12 | 0.10 |
| 64 | 5.54 | F 70% | 0.86 | 0.35 | 0.68 | 0.63 |
| 65 | 5.62 | F 76% | 0.04 | −0.20 | 0.47 | 0.10 |
| 66 | 5.70 | F 73% | 0.22 | 0.28 | 0.34 | 0.28 |
| 67 | 5.76 | F 80% | 0.26 | 0.21 | 0.36 | 0.28 |
| 68 | 5.84 | F 72% | 0.35 | 0.27 | 0.07 | 0.23 |
| 69 | 5.89 | F 81% | 0.72 | 0.70 | 0.69 | 0.71 |
| 70 | 6.02 | F 81% | 0.71 | 0.23 | 0.43 | 0.46 |
| 71 | 6.19 | F 74% | 0.48 | 0.02 | 0.16 | 0.22 |
| 72 | 6.20 | F 80% | −0.04 | 0.31 | 0.05 | 0.11 |
| 73 | 6.23 | F 76% | 0.39 | 0.11 | −0.10 | 0.14 |
| 74 | 6.35 | F 81% | 0.24 | 0.06 | 0.43 | 0.24 |
| 75 | 6.42 | F 80% | 0.71 | 0.35 | 0.48 | 0.51 |
| 76 | 6.50 | F 69% | 0.14 | −0.03 | 0.44 | 0.18 |
| 77 | 6.61 | F 66% | 0.75 | 0.68 | 0.25 | 0.56 |
| 78 | 6.66 | F 79% | 0.50 | 0.19 | 0.51 | 0.40 |
| 79 | 6.76 | F 78% | 0.68 | 0.29 | 0.46 | 0.48 |
| 80 | 6.78 | F 76% | 0.48 | 0.11 | 0.23 | 0.27 |
| 81 | 6.91 | F 76% | 0.56 | 0.22 | 0.40 | 0.39 |
| 82 | 6.98 | F 76% | 0.58 | 0.38 | 0.40 | 0.45 |
| 83 | 7.11 | F 83% | 0.59 | 0.28 | 0.24 | 0.37 |
| 84 | 7.16 | F 75% | 0.36 | 0.45 | 0.43 | 0.41 |
| 85 | 7.25 | F 76% | 0.70 | 0.23 | 0.29 | 0.41 |
| 86 | 7.27 | F 82% | 0.52 | 0.13 | 0.38 | 0.34 |
| 87 | 7.37 | F 70% | 0.37 | 0.60 | 0.37 | 0.45 |
| 88 | 7.40 | F 65% | 0.65 | 0.25 | 0.40 | 0.43 |
| 89 | 7.50 | F 77% | 0.73 | 0.21 | 0.10 | 0.35 |
| 90 | 7.52 | F 72% | 0.72 | 0.85 | 0.49 | 0.69 |
| 91 | 7.74 | F 85% | 0.52 | 0.53 | 0.36 | 0.47 |
| 92 | 7.80 | F 82% | 0.25 | 0.16 | 0.24 | 0.22 |
| 93 | 7.85 | F 91% | 0.27 | 0.38 | 0.55 | 0.40 |
| 94 | 7.89 | F 74% | 0.58 | 0.60 | 0.44 | 0.54 |
| 95 | 8.00 | F 83% | 0.72 | 0.47 | 0.46 | 0.55 |
| 96 | 8.11 | F 80% | 0.73 | 0.50 | 0.85 | 0.69 |
| 97 | 8.22 | F 86% | 0.60 | 0.73 | 0.39 | 0.57 |
| 98 | 8.24 | F 75% | 0.68 | 0.27 | 0.47 | 0.47 |
| 99 | 8.39 | F 79% | 0.50 | 0.37 | 0.42 | 0.43 |
| 100 | 8.42 | F 81% | 0.53 | 0.43 | 0.35 | 0.44 |
| 101 | 8.47 | F 90% | 0.61 | 0.43 | 0.36 | 0.47 |
| 102 | 8.55 | F 79% | 0.64 | 0.75 | 0.55 | 0.65 |
| 103 | 8.61 | F 95% | 0.32 | 0.42 | 0.39 | 0.38 |
| 104 | 8.70 | F 88% | 0.70 | 0.33 | 0.49 | 0.51 |
| 105 | 8.71 | F 86% | 1.01 | 0.50 | 0.44 | 0.65 |
| 106 | 8.84 | F 86% | 0.34 | 0.43 | 0.32 | 0.36 |
| 107 | 8.85 | F 78% | 0.66 | 0.80 | 0.55 | 0.67 |
| 108 | 8.91 | F 84% | 0.42 | 0.56 | 0.45 | 0.48 |
| 109 | 8.96 | F 91% | 0.68 | 0.70 | 0.44 | 0.61 |
| 110 | 9.00 | F 92% | 0.84 | 0.46 | 0.32 | 0.54 |
| 111 | 9.07 | F 84% | 0.46 | 0.53 | 0.39 | 0.46 |
| 112 | 9.11 | F 82% | 0.73 | 0.41 | 0.47 | 0.53 |
| 113 | 9.24 | F 76% | 0.26 | 0.35 | 0.35 | 0.32 |
| 114 | 9.29 | F 73% | 0.62 | 0.57 | 0.50 | 0.56 |
| 115 | 9.53 | F 79% | 0.32 | 0.74 | 0.29 | 0.45 |
| 116 | 9.57 | F 71% | 0.74 | 0.62 | 0.50 | 0.62 |
| 117 | 9.75 | F 95% | 0.34 | 0.23 | 0.78 | 0.45 |
| 118 | 9.81 | F 91% | 0.65 | 0.35 | 0.37 | 0.46 |
| 119 | 9.98 | F 62% | 0.29 | 0.62 | 0.33 | 0.41 |
| 120 | 10.08 | F 78% | 0.75 | 0.53 | 0.34 | 0.54 |
| 121 | 10.25 | F 88% | 0.37 | 0.66 | 0.64 | 0.56 |
| 122 | 10.66 | F 77% | −0.03 | −0.32 | 0.47 | 0.04 |
| 123 | 11.06 | F 83% | −0.01 | 0.17 | 0.39 | 0.19 |
| 124 | 11.14 | F 93% | 0.09 | 0.57 | 0.44 | 0.37 |
| 125 | 11.80 | F 91% | 0.10 | 0.54 | 0.37 | 0.34 |
| 126 | 12.24 | F 88% | 0.05 | 0.40 | 0.31 | 0.25 |
| 127 | 12.46 | F 91% | −0.43 | 0.03 | 0.41 | 0.00 |
| 128 | 12.92 | F 96% | 0.08 | 0.52 | 0.50 | 0.37 |
| 129 | 13.18 | F 93% | 0.33 | 0.43 | 0.26 | 0.34 |
| 130 | 13.28 | F 95% | 0.34 | 0.45 | 0.16 | 0.32 |
| 131 | 13.37 | F 95% | 0.35 | 0.46 | 0.15 | 0.32 |
| 132 | 13.50 | F 96% | 0.26 | 0.43 | 0.28 | 0.32 |
| 133 | 13.65 | F 92% | 0.18 | 0.41 | 0.18 | 0.26 |
| 134 | 13.71 | F 91% | 0.19 | 0.59 | 0.22 | 0.33 |
| 135 | 14.11 | F 91% | 0.06 | 0.49 | 0.40 | 0.32 |
| 136 | 14.24 | F 93% | 0.10 | 0.17 | 0.11 | 0.13 |
| 137 | 14.38 | F 94% | 0.38 | 0.49 | 0.24 | 0.37 |
| 138 | 14.42 | F 94% | 0.15 | 0.46 | 0.19 | 0.27 |
| 139 | 14.51 | F 91% | 0.19 | 0.37 | 0.09 | 0.21 |
| 140 | 14.60 | F 93% | 0.14 | 0.53 | 0.29 | 0.32 |
| 141 | 14.87 | F 93% | 0.45 | 0.47 | 0.16 | 0.36 |
| 142 | 15.05 | F 95% | 0.16 | 0.50 | 0.21 | 0.29 |
| 143 | 15.10 | F 93% | 0.28 | 0.56 | 0.23 | 0.36 |
| 144 | 15.12 | F 93% | −0.10 | 0.81 | 0.44 | 0.39 |
| 145 | 15.29 | F 94% | 0.15 | 0.49 | 0.23 | 0.29 |
| 146 | 15.40 | F 91% | 0.51 | 0.54 | 0.22 | 0.42 |
| 147 | 15.74 | F 94% | 0.18 | 0.35 | 0.22 | 0.25 |
| 148 | 15.91 | F 92% | 0.33 | 0.43 | 0.23 | 0.33 |
| 149 | 16.08 | F 92% | 0.10 | 0.26 | 0.25 | 0.20 |
| 150 | 16.15 | F 92% | 0.13 | 0.38 | 0.33 | 0.28 |
| 151 | 16.24 | F 88% | 0.66 | 0.77 | 0.12 | 0.52 |
| 152 | 16.35 | F 89% | 0.51 | 0.59 | 0.15 | 0.42 |
| 153 | 16.62 | F 90% | 0.41 | 0.50 | 0.01 | 0.31 |
| 154 | 16.88 | F 90% | 0.43 | 0.28 | 0.26 | 0.33 |
| 155 | 18.04 | F 97% | 0.02 | 0.39 | 0.18 | 0.20 |
| 156 | 18.79 | F 94% | 0.15 | 0.14 | 0.15 | 0.15 |
| 157 | 18.93 | F 92% | −0.02 | 0.21 | −0.04 | 0.05 |
| 158 | 19.09 | F 96% | 0.20 | 0.11 | 0.15 | 0.16 |
| 159 | 19.26 | F 92% | 0.09 | 0.12 | 0.02 | 0.08 |
| 160 | 19.37 | F 90% | 0.18 | 0.40 | 0.05 | 0.21 |
| 161 | 19.53 | F 89% | 0.12 | 0.38 | 0.06 | 0.19 |
| 162 | 19.75 | F 93% | −0.01 | 0.21 | 0.09 | 0.10 |
| 163 | 19.86 | F 94% | −0.01 | 0.42 | 0.10 | 0.17 |
| 164 | 19.93 | F 92% | −0.08 | 0.13 | 0.04 | 0.03 |
| 165 | 20.59 | F 91% | 0.04 | 0.06 | −0.01 | 0.03 |
| 166 | 20.82 | F 91% | 0.10 | 0.15 | 0.05 | 0.10 |
| 167 | 20.84 | F 91% | 0.08 | 0.10 | −0.02 | 0.05 |
| 168 | 21.07 | F 90% | 0.11 | 0.23 | 0.14 | 0.16 |
| 169 | 21.37 | F 90% | −0.15 | 0.11 | −0.02 | −0.02 |
| 170 | 21.85 | F 94% | −0.06 | −0.03 | −0.09 | −0.06 |
| 171 | 22.05 | F 88% | −0.01 | 0.26 | 0.16 | 0.14 |
| 172 | 22.69 | F 97% | 0.08 | 0.06 | 0.01 | 0.05 |
| 173 | 22.87 | F 96% | 0.00 | 0.09 | 0.03 | 0.04 |
| 174 | 23.01 | F 95% | 0.03 | 0.10 | 0.01 | 0.04 |

Over the whole mesh, with the branches numbered by frequency at each wave vector:

| Branch | Range (THz) | Mean γ | Its standard deviation | Heat capacity at 300 K (k) | Mostly |
| --- | --- | --- | --- | --- | --- |
| 1 | 0.54i to 0.85 | −8.33 | 8.84 | 0.923 | F 39% |
| 2 | 0.20 to 1.04 | −0.45 | 2.12 | 0.998 | F 49% |
| 3 | 0.31 to 1.19 | 0.42 | 1.67 | 0.998 | F 47% |
| 4 | 0.90 to 1.25 | 1.24 | 1.26 | 0.997 | F 49% |
| 5 | 0.98 to 1.38 | 0.85 | 1.08 | 0.997 | F 47% |
| 6 | 1.04 to 1.49 | 0.80 | 0.98 | 0.997 | F 46% |
| 7 | 1.15 to 1.59 | 1.03 | 0.65 | 0.996 | F 48% |
| 8 | 1.23 to 1.65 | 1.27 | 0.50 | 0.996 | F 49% |
| 9 | 1.30 to 1.74 | 1.20 | 0.40 | 0.995 | F 48% |
| 10 | 1.39 to 1.80 | 1.20 | 0.41 | 0.994 | F 50% |
| 11 | 1.47 to 1.87 | 1.37 | 0.42 | 0.994 | F 53% |
| 12 | 1.56 to 1.94 | 1.26 | 0.38 | 0.993 | F 57% |
| 13 | 1.64 to 2.03 | 1.46 | 0.66 | 0.993 | F 57% |
| 14 | 1.72 to 2.11 | 1.47 | 0.46 | 0.992 | F 69% |
| 15 | 1.80 to 2.15 | 1.50 | 0.49 | 0.992 | F 67% |
| 16 | 1.89 to 2.21 | 1.60 | 0.52 | 0.991 | F 64% |
| 17 | 1.96 to 2.25 | 1.40 | 0.38 | 0.990 | F 65% |
| 18 | 2.01 to 2.36 | 1.42 | 0.40 | 0.990 | F 65% |
| 19 | 2.10 to 2.41 | 1.38 | 0.43 | 0.989 | F 65% |
| 20 | 2.17 to 2.47 | 0.97 | 0.36 | 0.988 | F 68% |
| 21 | 2.22 to 2.53 | 1.00 | 0.34 | 0.988 | F 71% |
| 22 | 2.28 to 2.61 | 1.16 | 0.43 | 0.987 | F 74% |
| 23 | 2.32 to 2.68 | 1.27 | 0.54 | 0.987 | F 76% |
| 24 | 2.42 to 2.73 | 1.23 | 0.59 | 0.986 | F 75% |
| 25 | 2.46 to 2.81 | 1.20 | 0.53 | 0.985 | F 73% |
| 26 | 2.54 to 2.86 | 1.01 | 0.48 | 0.985 | F 70% |
| 27 | 2.62 to 2.95 | 0.96 | 0.39 | 0.984 | F 69% |
| 28 | 2.69 to 3.01 | 0.89 | 0.28 | 0.983 | F 72% |
| 29 | 2.82 to 3.08 | 0.89 | 0.29 | 0.982 | F 73% |
| 30 | 2.89 to 3.11 | 0.80 | 0.29 | 0.981 | F 71% |
| 31 | 2.96 to 3.19 | 0.79 | 0.27 | 0.980 | F 71% |
| 32 | 3.03 to 3.28 | 0.79 | 0.27 | 0.979 | F 70% |
| 33 | 3.13 to 3.38 | 0.81 | 0.25 | 0.978 | F 73% |
| 34 | 3.21 to 3.45 | 0.76 | 0.25 | 0.977 | F 74% |
| 35 | 3.32 to 3.55 | 0.69 | 0.20 | 0.975 | F 74% |
| 36 | 3.42 to 3.59 | 0.72 | 0.23 | 0.974 | F 74% |
| 37 | 3.48 to 3.69 | 0.70 | 0.17 | 0.973 | F 74% |
| 38 | 3.58 to 3.75 | 0.64 | 0.21 | 0.972 | F 74% |
| 39 | 3.65 to 3.83 | 0.64 | 0.19 | 0.971 | F 71% |
| 40 | 3.78 to 3.92 | 0.63 | 0.20 | 0.969 | F 73% |
| 41 | 3.86 to 4.01 | 0.67 | 0.17 | 0.968 | F 73% |
| 42 | 3.95 to 4.07 | 0.74 | 0.21 | 0.966 | F 72% |
| 43 | 4.02 to 4.15 | 0.70 | 0.20 | 0.965 | F 70% |
| 44 | 4.09 to 4.27 | 0.54 | 0.18 | 0.963 | F 70% |
| 45 | 4.18 to 4.35 | 0.56 | 0.14 | 0.962 | F 70% |
| 46 | 4.25 to 4.40 | 0.49 | 0.15 | 0.961 | F 74% |
| 47 | 4.36 to 4.48 | 0.45 | 0.14 | 0.959 | F 75% |
| 48 | 4.41 to 4.53 | 0.46 | 0.15 | 0.958 | F 75% |
| 49 | 4.48 to 4.60 | 0.54 | 0.18 | 0.957 | F 75% |
| 50 | 4.58 to 4.67 | 0.55 | 0.14 | 0.956 | F 75% |
| 51 | 4.65 to 4.76 | 0.53 | 0.13 | 0.954 | F 73% |
| 52 | 4.70 to 4.84 | 0.49 | 0.12 | 0.953 | F 75% |
| 53 | 4.78 to 4.91 | 0.45 | 0.15 | 0.951 | F 77% |
| 54 | 4.86 to 4.97 | 0.38 | 0.12 | 0.950 | F 75% |
| 55 | 4.92 to 5.01 | 0.36 | 0.08 | 0.949 | F 74% |
| 56 | 4.98 to 5.06 | 0.36 | 0.10 | 0.948 | F 75% |
| 57 | 5.04 to 5.13 | 0.36 | 0.13 | 0.947 | F 76% |
| 58 | 5.09 to 5.19 | 0.36 | 0.12 | 0.945 | F 77% |
| 59 | 5.15 to 5.28 | 0.35 | 0.11 | 0.944 | F 77% |
| 60 | 5.23 to 5.33 | 0.32 | 0.08 | 0.943 | F 78% |
| 61 | 5.29 to 5.42 | 0.32 | 0.09 | 0.941 | F 80% |
| 62 | 5.35 to 5.52 | 0.27 | 0.10 | 0.939 | F 77% |
| 63 | 5.43 to 5.58 | 0.31 | 0.14 | 0.938 | F 77% |
| 64 | 5.50 to 5.65 | 0.36 | 0.11 | 0.936 | F 78% |
| 65 | 5.59 to 5.72 | 0.36 | 0.11 | 0.935 | F 79% |
| 66 | 5.63 to 5.78 | 0.36 | 0.11 | 0.933 | F 78% |
| 67 | 5.73 to 5.87 | 0.35 | 0.08 | 0.931 | F 80% |
| 68 | 5.81 to 5.93 | 0.40 | 0.09 | 0.930 | F 79% |
| 69 | 5.85 to 6.03 | 0.43 | 0.09 | 0.928 | F 79% |
| 70 | 5.97 to 6.13 | 0.41 | 0.12 | 0.926 | F 81% |
| 71 | 6.09 to 6.21 | 0.39 | 0.11 | 0.923 | F 78% |
| 72 | 6.16 to 6.27 | 0.36 | 0.09 | 0.921 | F 79% |
| 73 | 6.24 to 6.35 | 0.35 | 0.08 | 0.920 | F 79% |
| 74 | 6.31 to 6.42 | 0.43 | 0.13 | 0.918 | F 78% |
| 75 | 6.41 to 6.53 | 0.43 | 0.15 | 0.916 | F 78% |
| 76 | 6.47 to 6.61 | 0.49 | 0.16 | 0.914 | F 77% |
| 77 | 6.57 to 6.72 | 0.40 | 0.16 | 0.911 | F 76% |
| 78 | 6.64 to 6.82 | 0.30 | 0.10 | 0.909 | F 76% |
| 79 | 6.71 to 6.85 | 0.31 | 0.11 | 0.907 | F 75% |
| 80 | 6.78 to 6.92 | 0.30 | 0.07 | 0.905 | F 75% |
| 81 | 6.90 to 7.03 | 0.31 | 0.09 | 0.903 | F 77% |
| 82 | 6.97 to 7.10 | 0.31 | 0.10 | 0.901 | F 76% |
| 83 | 7.06 to 7.18 | 0.37 | 0.09 | 0.898 | F 77% |
| 84 | 7.12 to 7.26 | 0.37 | 0.10 | 0.897 | F 78% |
| 85 | 7.20 to 7.35 | 0.39 | 0.09 | 0.895 | F 79% |
| 86 | 7.26 to 7.38 | 0.41 | 0.07 | 0.893 | F 79% |
| 87 | 7.35 to 7.45 | 0.45 | 0.09 | 0.891 | F 78% |
| 88 | 7.41 to 7.52 | 0.45 | 0.08 | 0.889 | F 80% |
| 89 | 7.48 to 7.59 | 0.48 | 0.09 | 0.887 | F 81% |
| 90 | 7.54 to 7.68 | 0.51 | 0.10 | 0.885 | F 81% |
| 91 | 7.64 to 7.77 | 0.44 | 0.09 | 0.883 | F 82% |
| 92 | 7.69 to 7.83 | 0.45 | 0.11 | 0.881 | F 81% |
| 93 | 7.78 to 7.91 | 0.50 | 0.07 | 0.879 | F 82% |
| 94 | 7.86 to 8.03 | 0.53 | 0.09 | 0.876 | F 82% |
| 95 | 7.91 to 8.10 | 0.53 | 0.08 | 0.874 | F 84% |
| 96 | 7.98 to 8.20 | 0.51 | 0.06 | 0.871 | F 84% |
| 97 | 8.04 to 8.26 | 0.51 | 0.06 | 0.869 | F 85% |
| 98 | 8.06 to 8.30 | 0.48 | 0.06 | 0.868 | F 85% |
| 99 | 8.13 to 8.41 | 0.53 | 0.09 | 0.865 | F 86% |
| 100 | 8.23 to 8.44 | 0.50 | 0.05 | 0.864 | F 85% |
| 101 | 8.35 to 8.49 | 0.48 | 0.06 | 0.862 | F 86% |
| 102 | 8.37 to 8.60 | 0.51 | 0.06 | 0.859 | F 85% |
| 103 | 8.48 to 8.67 | 0.49 | 0.06 | 0.857 | F 86% |
| 104 | 8.55 to 8.71 | 0.51 | 0.06 | 0.855 | F 86% |
| 105 | 8.65 to 8.79 | 0.52 | 0.05 | 0.853 | F 87% |
| 106 | 8.71 to 8.84 | 0.48 | 0.08 | 0.851 | F 85% |
| 107 | 8.78 to 8.90 | 0.55 | 0.07 | 0.849 | F 85% |
| 108 | 8.84 to 8.97 | 0.50 | 0.08 | 0.847 | F 83% |
| 109 | 8.91 to 9.02 | 0.50 | 0.07 | 0.845 | F 83% |
| 110 | 8.98 to 9.12 | 0.49 | 0.06 | 0.842 | F 81% |
| 111 | 9.07 to 9.19 | 0.49 | 0.07 | 0.840 | F 80% |
| 112 | 9.11 to 9.29 | 0.55 | 0.07 | 0.837 | F 82% |
| 113 | 9.22 to 9.43 | 0.52 | 0.07 | 0.834 | F 82% |
| 114 | 9.32 to 9.53 | 0.48 | 0.06 | 0.831 | F 81% |
| 115 | 9.46 to 9.60 | 0.51 | 0.08 | 0.827 | F 78% |
| 116 | 9.57 to 9.82 | 0.40 | 0.08 | 0.822 | F 77% |
| 117 | 9.70 to 9.96 | 0.43 | 0.07 | 0.817 | F 81% |
| 118 | 9.81 to 10.04 | 0.52 | 0.04 | 0.814 | F 85% |
| 119 | 9.96 to 10.12 | 0.43 | 0.07 | 0.810 | F 72% |
| 120 | 10.07 to 10.33 | 0.58 | 0.06 | 0.803 | F 71% |
| 121 | 10.26 to 10.40 | 0.56 | 0.03 | 0.800 | F 81% |
| 122 | 10.65 to 10.78 | 0.06 | 0.05 | 0.787 | F 74% |
| 123 | 11.03 to 11.12 | 0.25 | 0.05 | 0.774 | F 90% |
| 124 | 11.11 to 11.50 | 0.23 | 0.08 | 0.767 | F 88% |
| 125 | 11.67 to 11.84 | 0.33 | 0.01 | 0.750 | F 92% |
| 126 | 12.12 to 12.34 | 0.06 | 0.09 | 0.733 | F 88% |
| 127 | 12.47 to 12.78 | 0.26 | 0.11 | 0.720 | F 86% |
| 128 | 12.90 to 12.98 | 0.26 | 0.08 | 0.708 | F 96% |
| 129 | 13.02 to 13.25 | 0.36 | 0.02 | 0.701 | F 91% |
| 130 | 13.23 to 13.41 | 0.39 | 0.09 | 0.694 | F 96% |
| 131 | 13.38 to 13.69 | 0.31 | 0.05 | 0.685 | F 94% |
| 132 | 13.50 to 13.78 | 0.33 | 0.04 | 0.681 | F 94% |
| 133 | 13.65 to 13.99 | 0.30 | 0.06 | 0.676 | F 93% |
| 134 | 13.72 to 14.05 | 0.25 | 0.09 | 0.672 | F 92% |
| 135 | 14.03 to 14.30 | 0.30 | 0.04 | 0.664 | F 93% |
| 136 | 14.15 to 14.40 | 0.26 | 0.07 | 0.659 | F 94% |
| 137 | 14.30 to 14.46 | 0.32 | 0.03 | 0.655 | F 93% |
| 138 | 14.42 to 14.58 | 0.27 | 0.02 | 0.650 | F 92% |
| 139 | 14.52 to 14.70 | 0.28 | 0.03 | 0.647 | F 92% |
| 140 | 14.58 to 14.85 | 0.30 | 0.03 | 0.641 | F 94% |
| 141 | 14.78 to 15.01 | 0.33 | 0.03 | 0.636 | F 93% |
| 142 | 14.89 to 15.09 | 0.33 | 0.04 | 0.632 | F 94% |
| 143 | 15.05 to 15.20 | 0.30 | 0.08 | 0.627 | F 93% |
| 144 | 15.15 to 15.42 | 0.32 | 0.04 | 0.621 | F 94% |
| 145 | 15.30 to 15.59 | 0.32 | 0.07 | 0.615 | F 93% |
| 146 | 15.40 to 15.81 | 0.32 | 0.05 | 0.608 | F 93% |
| 147 | 15.64 to 15.90 | 0.31 | 0.04 | 0.603 | F 93% |
| 148 | 15.84 to 16.01 | 0.29 | 0.03 | 0.597 | F 92% |
| 149 | 16.00 to 16.17 | 0.28 | 0.06 | 0.593 | F 92% |
| 150 | 16.11 to 16.30 | 0.38 | 0.07 | 0.588 | F 90% |
| 151 | 16.26 to 16.49 | 0.39 | 0.08 | 0.581 | F 89% |
| 152 | 16.41 to 16.63 | 0.31 | 0.04 | 0.575 | F 89% |
| 153 | 16.57 to 17.14 | 0.36 | 0.05 | 0.566 | F 89% |
| 154 | 16.83 to 18.06 | 0.25 | 0.03 | 0.550 | F 90% |
| 155 | 18.07 to 18.52 | 0.21 | 0.02 | 0.511 | F 94% |
| 156 | 18.28 to 18.89 | 0.19 | 0.03 | 0.502 | F 93% |
| 157 | 18.54 to 19.02 | 0.18 | 0.05 | 0.496 | F 93% |
| 158 | 18.78 to 19.13 | 0.20 | 0.05 | 0.490 | F 93% |
| 159 | 18.80 to 19.30 | 0.15 | 0.06 | 0.486 | F 93% |
| 160 | 19.04 to 19.43 | 0.15 | 0.07 | 0.481 | F 93% |
| 161 | 19.18 to 19.66 | 0.07 | 0.06 | 0.475 | F 93% |
| 162 | 19.40 to 19.77 | −0.01 | 0.07 | 0.468 | F 93% |
| 163 | 19.65 to 19.90 | 0.27 | 0.04 | 0.461 | F 95% |
| 164 | 19.94 to 20.31 | 0.00 | 0.02 | 0.449 | F 88% |
| 165 | 20.60 to 20.79 | 0.07 | 0.02 | 0.431 | F 91% |
| 166 | 20.82 to 21.06 | 0.05 | 0.02 | 0.422 | F 90% |
| 167 | 20.86 to 21.23 | 0.09 | 0.02 | 0.417 | F 90% |
| 168 | 21.09 to 21.60 | 0.05 | 0.05 | 0.409 | F 90% |
| 169 | 21.39 to 21.78 | 0.00 | 0.04 | 0.400 | F 91% |
| 170 | 21.75 to 21.90 | 0.01 | 0.04 | 0.395 | F 91% |
| 171 | 21.95 to 22.08 | 0.08 | 0.02 | 0.390 | F 90% |
| 172 | 22.65 to 22.76 | 0.06 | 0.01 | 0.369 | F 96% |
| 173 | 22.75 to 22.94 | 0.06 | 0.01 | 0.365 | F 96% |
| 174 | 22.80 to 23.01 | 0.05 | 0.01 | 0.363 | F 96% |

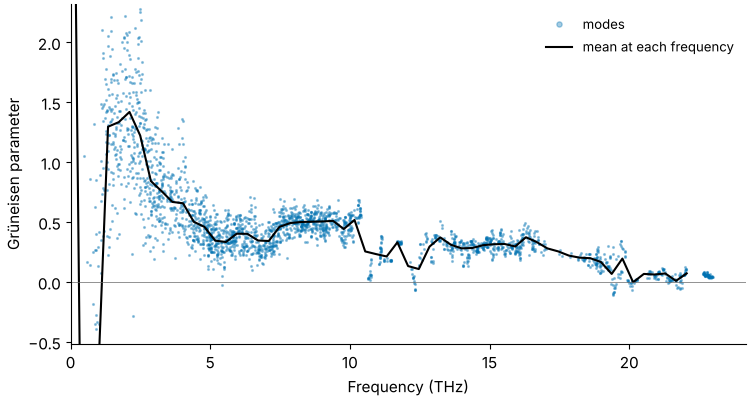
The volume Grüneisen parameters of 2,500 modes of F1 picked at random from the mesh, of which 37 lie outside the plot. A positive one softens as the crystal swells. Modes with a negative one hold 2.4% of the heat capacity at 300 K.

#### Expansion to first order

Warming at a fixed cell builds up a thermal pressure, positive in compression, whose slope with temperature is Σ c·γᵢ/V over the modes, where c is a mode's heat capacity. Letting the cell yield turns that into α = S·Σ c·γ/V. At 300 K, Cv = 2.4593 k per atom and V = 14.389 Å³ per atom, so Cv/V = 2.3598 MPa/K.

| Direction | γ, weighted by heat capacity | Thermal pressure's slope (MPa/K) | α (10⁻⁶/K) |
| --- | --- | --- | --- |
| xx | 0.350 | 0.826 | 12.05 |
| yy | 0.427 | 1.009 | 5.52 |
| zz | 0.696 | 1.642 | 44.42 |
| yz | 0.078 | 0.184 | −8.78 |
| xz | −0.110 | −0.259 | −19.48 |
| xy | 0.037 | 0.087 | 10.81 |

The first three add up to a volume coefficient of 62.0×10⁻⁶/K, and the shears are engineering strains. The tensor's principal values are 2.4, 11.7, 47.9×10⁻⁶/K. Zero-point motion alone swells the static cell by 1.00% in volume. The heat capacity at constant pressure adds T·V·α·C·α, which is 0.0290 k per atom at 300 K.

| T (K) | γ = αBV/Cv | α along a (10⁻⁶/K) | along b | along c | α volume | Volume over the static one (%) | Cp (J/(K mol of atoms)) |
| --- | --- | --- | --- | --- | --- | --- | --- |
| 30 | 0.671 | −7.98 | −2.35 | 24.22 | 10.04 | 1.004 | 2.381 |
| 40 | 0.720 | −6.47 | −1.91 | 28.56 | 16.51 | 1.018 | 3.651 |
| 50 | 0.710 | −4.72 | −1.46 | 31.53 | 21.97 | 1.037 | 4.929 |
| 75 | 0.651 | −0.48 | −0.43 | 36.17 | 32.52 | 1.106 | 7.971 |
| 100 | 0.606 | 2.94 | 0.48 | 39.13 | 40.21 | 1.197 | 10.591 |
| 125 | 0.575 | 5.47 | 1.31 | 41.25 | 45.94 | 1.305 | 12.770 |
| 150 | 0.551 | 7.33 | 2.06 | 42.83 | 50.25 | 1.426 | 14.580 |
| 200 | 0.518 | 9.75 | 3.28 | 44.92 | 56.10 | 1.693 | 17.354 |
| 250 | 0.496 | 11.17 | 4.16 | 46.17 | 59.68 | 1.983 | 19.304 |
| 300 | 0.482 | 12.06 | 4.78 | 46.96 | 61.99 | 2.288 | 20.689 |
| 350 | 0.472 | 12.65 | 5.22 | 47.48 | 63.54 | 2.602 | 21.693 |
| 400 | 0.465 | 13.05 | 5.54 | 47.84 | 64.63 | 2.922 | 22.438 |
| 450 | 0.460 | 13.34 | 5.78 | 48.09 | 65.41 | 3.247 | 23.005 |
| 500 | 0.456 | 13.55 | 5.96 | 48.28 | 65.99 | 3.576 | 23.447 |
| 600 | 0.451 | 13.83 | 6.21 | 48.54 | 66.77 | 4.240 | 24.089 |

Under 30 K the mesh is too coarse for the few modes that count. By 700 K the strain from warming has passed 1.7% in the mean or 3% in one direction, and a theory of first order gives no value.

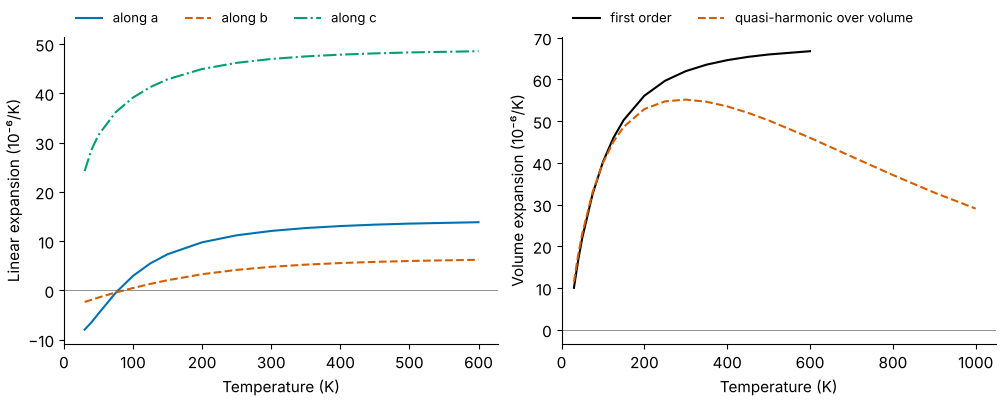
The coefficients of thermal expansion of F1, along the conventional cell's axes to first order (left) and of its volume (right). The first-order curves end before the strain from warming passes 1.7% in the mean or 3% in one direction. The quasi-harmonic curve ends where its least free energy leaves the volumes in the fit, or at 1,000 K.

#### The quasi-harmonic approximation over volume

At each of these volumes the cell's shape and the atoms were relaxed in the static potential, and the phonons were calculated again. Energies are in meV per atom, the static one being measured from the static minimum.

| Change (%) | Volume (Å³/atom) | Static energy | Static pressure (GPa) | Lowest mode (THz) | Mean (THz) | Phonons' free energy at 0 K | 300 K | 600 K | 900 K | In the fit |
| --- | --- | --- | --- | --- | --- | --- | --- | --- | --- | --- |
| −3.5 | 13.885 | 1.16 | 0.782 | 0.54i | 8.946 | 55.50 | 16.52 | −87.75 | −229.75 | no |
| −2.0 | 14.101 | 0.36 | 0.413 | 0.54i | 8.899 | 55.20 | 15.79 | −89.17 | −231.91 | yes |
| −1.0 | 14.245 | 0.09 | 0.195 | 0.54i | 8.869 | 55.02 | 15.42 | −89.85 | −232.92 | yes |
| 0.0 | 14.389 | 0.00 | 0.000 | 0.54i | 8.841 | 54.85 | 15.04 | −90.55 | −233.95 | yes |
| 1.0 | 14.533 | 0.08 | −0.172 | 0.55i | 8.816 | 54.69 | 14.67 | −91.25 | −234.99 | yes |
| 2.0 | 14.676 | 0.30 | −0.320 | 0.55i | 8.793 | 54.55 | 14.30 | −91.93 | −236.00 | yes |
| 3.5 | 14.892 | 0.85 | −0.490 | 0.55i | 8.764 | 54.37 | 13.84 | −92.78 | −237.24 | yes |
| 5.0 | 15.108 | 1.59 | −0.569 | 0.56i | 8.747 | 54.27 | 13.51 | −93.41 | −238.18 | yes |
| 7.0 | 15.396 | 2.49 | −0.585 | 0.56i | 8.738 | 54.21 | 13.34 | −93.74 | −238.65 | yes |
| 9.5 | 15.756 | 3.78 | −0.512 | 0.56i | 8.744 | 54.24 | 13.25 | −93.92 | −238.93 | yes |

Modes that are imaginary or under 0.1 THz are left out of the sums, and take their entropy with them. So the fit uses the longest run of volumes round the static one in which a real lowest mode keeps a third of its frequency, the share that is left out changes by under 0.05%, the cell relaxed, and the results lie on smooth curves.

The static energy is fitted by a third-order Birch–Murnaghan curve, which gives the calculated pressures within 0.04 GPa, and the phonons' free energy by a parabola, which misses it at 300 K by at most 0.066 meV per atom. Their sum F is least at the equilibrium volume. There B = V·∂²F/∂V², α = (∂s/∂V)/B with s the entropy, and Cp = Cv + T·V·B·α².

| T (K) | Volume (Å³/atom) | B (GPa) | α volume (10⁻⁶/K) | The same to first order | Cp (J/(K mol of atoms)) |
| --- | --- | --- | --- | --- | --- |
| 0 | 14.5166 | 18.1 | 0.0 | 0.0 | 0.000 |
| 50 | 14.5232 | 18.0 | 23.0 | 22.0 | 4.962 |
| 75 | 14.5335 | 17.8 | 32.9 | 32.5 | 8.003 |
| 100 | 14.5468 | 17.7 | 40.0 | 40.2 | 10.620 |
| 125 | 14.5621 | 17.5 | 45.0 | 45.9 | 12.791 |
| 150 | 14.5795 | 17.4 | 48.6 | 50.3 | 14.592 |
| 200 | 14.6167 | 17.1 | 52.9 | 56.1 | 17.342 |
| 250 | 14.6560 | 16.8 | 54.7 | 59.7 | 19.262 |
| 300 | 14.6965 | 16.6 | 55.2 | 62.0 | 20.614 |
| 350 | 14.7371 | 16.5 | 54.7 | 63.5 | 21.581 |
| 400 | 14.7768 | 16.3 | 53.5 | 64.6 | 22.286 |
| 450 | 14.8157 | 16.3 | 52.0 | 65.4 | 22.809 |
| 500 | 14.8537 | 16.2 | 50.2 | 66.0 | 23.205 |
| 600 | 14.9253 | 16.4 | 46.0 | 66.8 | 23.746 |
| 700 | 14.9911 | 16.6 | 41.5 | none | 24.083 |
| 800 | 15.0498 | 17.1 | 37.1 | none | 24.302 |
| 900 | 15.1028 | 17.7 | 32.9 | none | 24.450 |
| 1000 | 15.1495 | 18.5 | 29.0 | none | 24.552 |

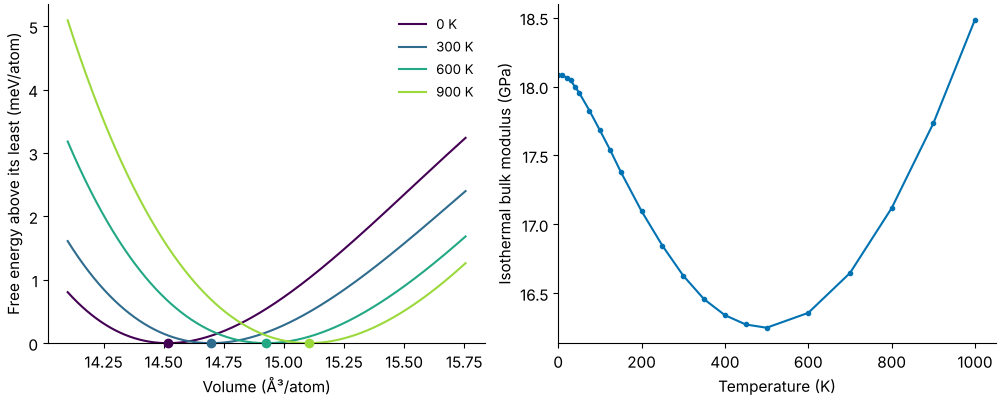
The fitted quasi-harmonic free energy of F1 against volume, each curve measured from its own lowest value, with a dot on each minimum that lies inside the range (left). The bulk modulus is the curvature at the minimum (right).

#### Error bars

The first-order calculation was repeated with a supercell of 1218 atoms, a mesh of 8×4×2 and strains of ±1.0%. Its lowest mode is 0.47i THz. At 300 K the two runs give the following.

| Run | α along a (10⁻⁶/K) | along b | along c | α volume | γ = αBV/Cv | Static B (GPa) | Cp (J/(K mol of atoms)) | Entropy (J/(K mol of atoms)) |
| --- | --- | --- | --- | --- | --- | --- | --- | --- |
| Main | 12.06 | 4.78 | 46.96 | 61.99 | 0.48 | 18.35 | 20.69 | 25.54 |
| Repeated | 11.74 | 5.06 | 48.65 | 63.33 | 0.49 | 18.31 | 20.69 | 25.53 |

The fit over volume was repeated without an outer volume.

| Fit | B (GPa) | α volume (10⁻⁶/K) |
| --- | --- | --- |
| All volumes | 16.63 | 55.16 |
| Without the smallest | 16.84 | 56.25 |

| Value | Source | Arithmetic | Change |
| --- | --- | --- | --- |
| Volume expansion, first order (10⁻⁶/K) | supercell, mesh and strain | 63.33 − 61.99 | 1.34 |
| Volume expansion, first order (10⁻⁶/K) | the two theories | 55.16 − 61.99 | −6.83 |
| Volume expansion, quasi-harmonic over volume (10⁻⁶/K) | the two theories | 61.99 − 55.16 | 6.83 |
| Volume expansion, quasi-harmonic over volume (10⁻⁶/K) | the fit's range | 56.25 − 55.16 | 1.09 |
| Grüneisen parameter, αBV/Cv | supercell, mesh and strain | 0.49 − 0.48 | 0.01 |
| Grüneisen parameter, αBV/Cv | the two theories | −6.83 × 0.0078, which is BV/Cv in 10⁶ K | −0.05 |
| Cp (J/(K mol of atoms)) | supercell, mesh and strain | 20.69 − 20.69 | 0.00 |
| Cp (J/(K mol of atoms)) | the expansion's bar | 2 × 6.96/61.99 × 0.24, which is Cp − Cv | 0.05 |
| Vibrational entropy (J/(K mol of atoms)) | supercell, mesh and strain | 25.53 − 25.54 | −0.01 |
| Static bulk modulus (GPa) | supercell, mesh and strain | 18.31 − 18.35 | −0.04 |
| Bulk modulus, quasi-harmonic over volume (GPa) | the fit's range | 16.84 − 16.63 | 0.21 |

A value's bar is the root of the sum of the squares of its changes, and at least one in the last place that is printed.

### The polymorph's values

| At 300 K | Value | Error bar | The bar covers |
| --- | --- | --- | --- |
| Volume expansion, first order (10⁻⁶/K) | 62.0 | ±7.0 | supercell, mesh and strain; the two theories |
| Volume expansion, quasi-harmonic over volume (10⁻⁶/K) | 55.2 | ±6.9 | the two theories; the fit's range |
| Grüneisen parameter, αBV/Cv | 0.48 | ±0.05 | supercell, mesh and strain; the two theories |
| Cp (J/(K mol of atoms)) | 20.69 | ±0.05 | supercell, mesh and strain; the expansion's bar |
| Vibrational entropy (J/(K mol of atoms)) | 25.54 | ±0.01 | supercell, mesh and strain |
| Static bulk modulus (GPa) | 18.3 | ±0.1 | supercell, mesh and strain |
| Bulk modulus, quasi-harmonic over volume (GPa) | 16.6 | ±0.2 | the fit's range |
| Cp (J/(g K)) | 0.486 | ±0.001 | supercell, mesh and strain; the expansion's bar |
| Debye temperature of the hot limit, from the mean square frequency (K) | 660 | not calculated | nothing |

The linear expansion of F1 at 300 K, to first order and in 10⁻⁶/K, is:

| Run | Along a | Along b | Along c | Least principal value | Middle | Greatest |
| --- | --- | --- | --- | --- | --- | --- |
| Main | 12.1 | 4.8 | 47.0 | 2.4 | 11.7 | 47.9 |
| Repeated with other settings | 11.7 | 5.1 | 48.6 | 2.5 | 11.4 | 49.4 |

As a test, six supercells were drawn from the harmonic phonons' own distribution of displacements, with zero-point motion. This is the rms force that the harmonic constants miss in them, as a share of the whole, at the first of 100, 300 and 600 K where it passes 40%. The test's supercell is smaller than the phonons', and has harmonic constants of its own. A large share need not shift an element's mean frequency much.

| T (K) | All atoms of F1 | F | Zr | In | Ta |
| --- | --- | --- | --- | --- | --- |
| 300 | 64% | 64% | 29% | 80% | 39% |

No bar covers anharmonicity beyond the quasi-harmonic level or the functional's error. With the force constants interpolated between the supercell's own wave vectors, F1 has imaginary modes down to 0.57i THz, which are left out of any sum that meets them. At q = (−1/9, −1/9, 1/9) in the conventional cell's reciprocal axes, interpolation gives 0.57i THz, and a supercell that holds that wave vector gives 0.36 THz. So that mode is an artefact of the interpolation. False softness tends to overstate the atoms' thermal motion, and makes other values that hang on the lowest modes less sure. In F1 64% of the rms force at 300 K isn't harmonic, so its values at that temperature and above are rough. No separate long-range electric term is added to the phonons, so the splitting of longitudinal from transverse optical modes is missing at Γ and rough near it. Values above room temperature assume that the phase survives.

## Powder patterns and thermal motion of polymorph F1

DFT here is VASP in r²SCAN+rVV10.

The phonons here are calculated in the learned interatomic potential that was used for the structure search.

A powder pattern is how a laboratory would recognise the phase. The lines' places follow from the cell by Bragg's law, λ = 2d sin θ, and their strengths from the structure factor F = Σ f·exp(−2π² g·U·g)·exp(2πi g·r), summed over the atoms. Here g is the reciprocal vector of length 1/d, r an atom's place, U its tensor of mean square displacements, and f its scattering strength. For X-rays f starts at the atomic number and falls with sin θ/λ, and for neutrons it's a fixed length, which doesn't grow with the atomic number. Both come from standard tables for neutral, natural atoms. The wavelength is set to λ = 1.5406 Å (copper Kα₁) throughout.

Polymorph F1's values are those of ordering F1-1 (P1, 58 atoms) alone. It stands for 100% of the weight at 300 K, which is its own and that of any other orderings that weren't calculated and are assigned to it. It is periodic, so disorder among the sites isn't included.

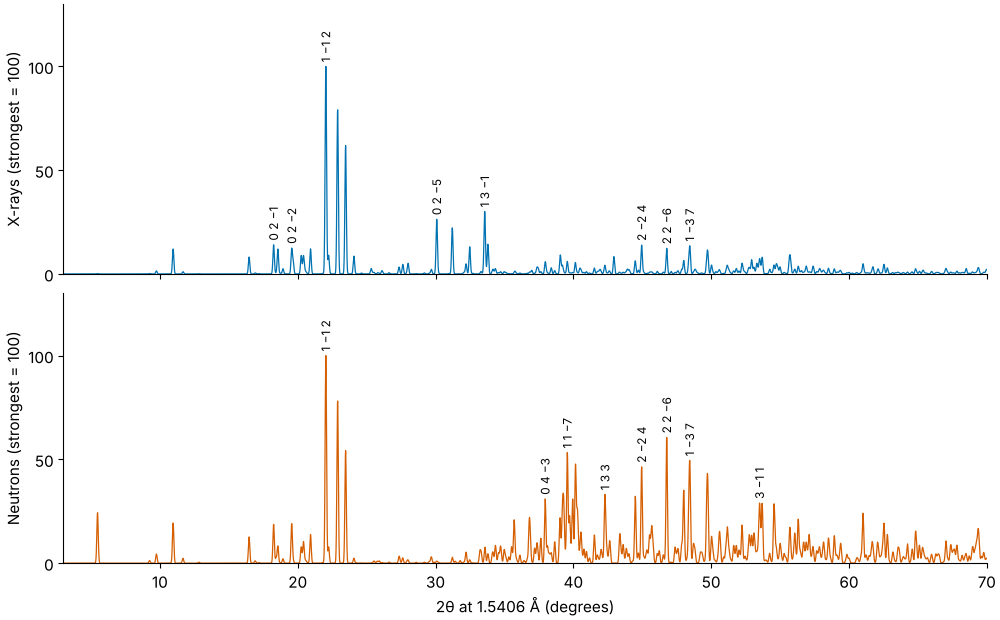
The calculated powder pattern of F1, for X-rays (top) and neutrons (bottom). Lines are given a full width of 0.12°, and some strong peaks are labelled, in the conventional cell of F1, by the reflection that adds the most at their top.

### Polymorph F1

DFT's static cell, in P1, has a = 5.289, b = 9.760 and c = 16.424 Å, with α = 100.8°, β = 98.7° and γ = 94.7°. The thermal strain comes from the learned potential's phonons in twelve strained cells. To first order it is the elastic compliance times Σ E·γ/V, where E is a mode's energy with its zero-point part, γ its Grüneisen tensor and V the volume. At 300 K that gives 0.52%, 0.28% and 1.55% along a, b and c. The cell then has a = 5.316, b = 9.787 and c = 16.679 Å, with α = 100.8°, β = 99.0° and γ = 94.5°, which is 2.3% larger in volume. The fractional coordinates are left as DFT's.

#### Thermal motion

An atom of mass m has U = Σ E·e·e*/(m·ω²), averaged over the mesh's wave vectors and summed over the branches, where E is a mode's energy with its zero-point part and e the atom's part of its eigenvector. These come from the learned potential's harmonic phonons, on a mesh of 12×6×4. A finite mesh misses a little of the longest waves' motion. At 300 K the distinct sites have the following, in Å², with B = 8π²U for the mean.

| Element and Wyckoff letter | x | y | z | Least U | Middle | Greatest | Mean U | B |
| --- | --- | --- | --- | --- | --- | --- | --- | --- |
| F a | 0.9931 | 0.7675 | 0.9542 | 0.0098 | 0.0192 | 0.0329 | 0.0206 | 1.63 |
| F a | 0.7300 | 0.5360 | 0.9908 | 0.0102 | 0.0306 | 0.0330 | 0.0246 | 1.94 |
| F a | 0.6680 | 0.4067 | 0.1428 | 0.0101 | 0.0169 | 0.0379 | 0.0216 | 1.71 |
| F a | 0.8635 | 0.1177 | 0.1259 | 0.0086 | 0.0191 | 0.0273 | 0.0183 | 1.45 |
| F a | 0.1312 | 0.3406 | 0.0807 | 0.0084 | 0.0174 | 0.0333 | 0.0197 | 1.55 |
| F a | 0.1932 | 0.5342 | 0.9480 | 0.0119 | 0.0194 | 0.0271 | 0.0195 | 1.54 |
| F a | 0.7637 | 0.3874 | 0.8447 | 0.0120 | 0.0354 | 0.0802 | 0.0425 | 3.36 |
| F a | 0.5587 | 0.6433 | 0.8577 | 0.0131 | 0.0504 | 0.0660 | 0.0432 | 3.41 |
| F a | 0.5467 | 0.8750 | 0.7198 | 0.0153 | 0.0297 | 0.0386 | 0.0279 | 2.20 |
| F a | 0.5922 | 0.7462 | 0.5630 | 0.0101 | 0.0173 | 0.0260 | 0.0178 | 1.40 |
| F a | 0.9525 | 0.4492 | 0.5123 | 0.0099 | 0.0236 | 0.0401 | 0.0245 | 1.94 |
| F a | 0.2942 | 0.5884 | 0.4112 | 0.0082 | 0.0177 | 0.0261 | 0.0173 | 1.37 |
| F a | 0.7377 | 0.5698 | 0.3427 | 0.0092 | 0.0115 | 0.0399 | 0.0202 | 1.60 |
| F a | 0.5145 | 0.3634 | 0.3991 | 0.0076 | 0.0186 | 0.0286 | 0.0183 | 1.44 |
| F a | 0.4100 | 0.4167 | 0.7123 | 0.0133 | 0.0365 | 0.0720 | 0.0406 | 3.20 |
| F a | 0.0134 | 0.6094 | 0.7978 | 0.0125 | 0.0439 | 0.0552 | 0.0372 | 2.94 |
| F a | 0.4674 | 0.4704 | 0.5562 | 0.0093 | 0.0204 | 0.0234 | 0.0177 | 1.40 |
| F a | 0.8221 | 0.2778 | 0.2881 | 0.0079 | 0.0181 | 0.0215 | 0.0158 | 1.25 |
| F a | 0.1207 | 0.5199 | 0.2572 | 0.0080 | 0.0213 | 0.0219 | 0.0171 | 1.35 |
| F a | 0.3257 | 0.2406 | 0.2397 | 0.0105 | 0.0246 | 0.0263 | 0.0205 | 1.62 |
| F a | 0.1834 | 0.6249 | 0.6475 | 0.0107 | 0.0333 | 0.1037 | 0.0492 | 3.89 |
| F a | 0.9624 | 0.7152 | 0.4738 | 0.0098 | 0.0121 | 0.0221 | 0.0147 | 1.16 |
| F a | 0.3247 | 0.8563 | 0.4271 | 0.0098 | 0.0117 | 0.0167 | 0.0127 | 1.00 |
| F a | 0.1984 | 0.0800 | 0.9869 | 0.0102 | 0.0209 | 0.0327 | 0.0213 | 1.68 |
| F a | 0.2156 | 0.9293 | 0.8484 | 0.0110 | 0.0302 | 0.0413 | 0.0275 | 2.17 |
| F a | 0.2443 | 0.9110 | 0.1202 | 0.0093 | 0.0298 | 0.0407 | 0.0266 | 2.10 |
| F a | 0.3656 | 0.6099 | 0.1078 | 0.0084 | 0.0226 | 0.0246 | 0.0185 | 1.46 |
| F a | 0.7165 | 0.8213 | 0.0826 | 0.0083 | 0.0199 | 0.0361 | 0.0214 | 1.69 |
| F a | 0.6078 | 0.9689 | 0.9580 | 0.0105 | 0.0194 | 0.0333 | 0.0211 | 1.66 |
| F a | 0.3079 | 0.1354 | 0.7836 | 0.0108 | 0.0300 | 0.0666 | 0.0358 | 2.83 |
| F a | 0.2497 | 0.2796 | 0.9140 | 0.0109 | 0.0140 | 0.0332 | 0.0194 | 1.53 |
| F a | 0.8868 | 0.3910 | 0.6600 | 0.0101 | 0.0361 | 0.0480 | 0.0314 | 2.48 |
| F a | 0.1720 | 0.2351 | 0.5648 | 0.0113 | 0.0224 | 0.0272 | 0.0203 | 1.60 |
| F a | 0.8380 | 0.9880 | 0.5384 | 0.0141 | 0.0203 | 0.0230 | 0.0191 | 1.51 |
| F a | 0.8932 | 0.1592 | 0.4120 | 0.0101 | 0.0170 | 0.0263 | 0.0178 | 1.41 |
| F a | 0.2203 | 0.0408 | 0.3194 | 0.0097 | 0.0241 | 0.0622 | 0.0320 | 2.53 |
| F a | 0.8691 | 0.8777 | 0.3740 | 0.0095 | 0.0124 | 0.0198 | 0.0139 | 1.10 |
| F a | 0.7360 | 0.1023 | 0.8576 | 0.0128 | 0.0306 | 0.0459 | 0.0298 | 2.35 |
| F a | 0.6272 | 0.2383 | 0.9936 | 0.0111 | 0.0132 | 0.0331 | 0.0191 | 1.51 |
| F a | 0.0114 | 0.8829 | 0.6700 | 0.0126 | 0.0403 | 0.0493 | 0.0340 | 2.69 |
| F a | 0.3392 | 0.7654 | 0.2768 | 0.0077 | 0.0160 | 0.0342 | 0.0193 | 1.52 |
| F a | 0.6448 | 0.0059 | 0.2522 | 0.0080 | 0.0197 | 0.0215 | 0.0164 | 1.29 |
| F a | 0.8414 | 0.7223 | 0.2301 | 0.0088 | 0.0166 | 0.0341 | 0.0198 | 1.57 |
| F a | 0.7729 | 0.1219 | 0.6906 | 0.0110 | 0.0395 | 0.0527 | 0.0344 | 2.72 |
| F a | 0.3659 | 0.9876 | 0.5804 | 0.0127 | 0.0157 | 0.0239 | 0.0175 | 1.38 |
| F a | 0.4707 | 0.1427 | 0.4575 | 0.0086 | 0.0207 | 0.0434 | 0.0242 | 1.91 |
| Zr a | 0.5437 | 0.1674 | 0.3374 | 0.0067 | 0.0075 | 0.0142 | 0.0095 | 0.75 |
| Zr a | 0.0607 | 0.7020 | 0.3439 | 0.0073 | 0.0076 | 0.0086 | 0.0079 | 0.62 |
| In a | 0.4322 | 0.4216 | 0.0327 | 0.0082 | 0.0091 | 0.0107 | 0.0094 | 0.74 |
| In a | 0.6570 | 0.5677 | 0.4679 | 0.0078 | 0.0086 | 0.0103 | 0.0089 | 0.70 |
| In a | 0.9927 | 0.3216 | 0.1901 | 0.0075 | 0.0085 | 0.0101 | 0.0087 | 0.69 |
| In a | 0.9478 | 0.9586 | 0.0369 | 0.0085 | 0.0093 | 0.0109 | 0.0096 | 0.76 |
| In a | 0.1308 | 0.0300 | 0.4666 | 0.0084 | 0.0106 | 0.0220 | 0.0137 | 1.08 |
| In a | 0.5181 | 0.8043 | 0.1795 | 0.0074 | 0.0081 | 0.0092 | 0.0082 | 0.65 |
| Ta a | 0.8684 | 0.5754 | 0.8881 | 0.0111 | 0.0121 | 0.0162 | 0.0131 | 1.04 |
| Ta a | 0.1834 | 0.4321 | 0.6183 | 0.0085 | 0.0103 | 0.0158 | 0.0115 | 0.91 |
| Ta a | 0.4138 | 0.1015 | 0.8909 | 0.0088 | 0.0105 | 0.0143 | 0.0112 | 0.89 |
| Ta a | 0.6926 | 0.9369 | 0.6362 | 0.0101 | 0.0119 | 0.0162 | 0.0127 | 1.00 |

| T (K) | Mean U of F | Mean U of Zr | Mean U of In | Mean U of Ta |
| --- | --- | --- | --- | --- |
| 0 | 0.0048 | 0.0012 | 0.0013 | 0.0012 |
| 100 | 0.0094 | 0.0032 | 0.0035 | 0.0042 |
| 200 | 0.0165 | 0.0059 | 0.0066 | 0.0082 |
| 300 | 0.0240 | 0.0087 | 0.0097 | 0.0121 |
| 400 | 0.0316 | 0.0115 | 0.0129 | 0.0162 |
| 600 | 0.0469 | 0.0171 | 0.0193 | 0.0242 |
| 900 | 0.0701 | 0.0256 | 0.0289 | 0.0362 |

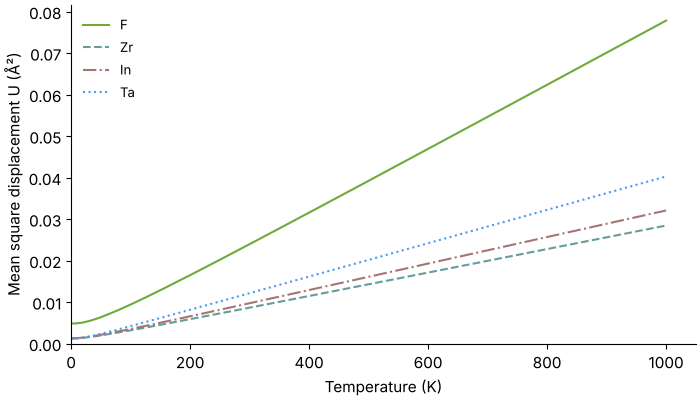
The harmonic mean square displacement along one direction in F1, averaged over directions and over each element's atoms. What remains at 0 K is zero-point motion.

#### The strongest X-ray line, worked through

For 1 −1 2, d = 4.0296 Å, so 2θ = 22.04° and sin θ/λ = 0.1241 per Å. Each element's sum is over its atoms in the calculated cell of 58, and holds their phases and thermal factors.

| Element | f (electrons) | Sum, real part | Imaginary part |
| --- | --- | --- | --- |
| F | 7.97 | 6.140 | 0.811 |
| Zr | 35.07 | 1.883 | 0.597 |
| In | 44.14 | 5.555 | 1.948 |
| Ta | 67.09 | 3.661 | 1.063 |

Adding f times each sum gives |F| = 633.3 electrons. The line's strength is |F|² times the number of equivalent reflections, 2, times the Lorentz and polarisation factor (1 + cos²2θ)/(sin²θ·cos θ) = 51.8. Neutrons have the same form without the factor 1 + cos²2θ.

#### Lines

From 2θ = 3.1° to 70°, 427 distinct reflections reach 1% of the strongest for X-rays or for neutrons. These are the 150 strongest. Reflections that overlap are listed apart.

| h k l | d (Å) | 2θ (°) | Equivalents | X-ray F (electrons) | X-ray strength (strongest = 100) | Neutron F (fm) | Neutron strength (strongest = 100) |
| --- | --- | --- | --- | --- | --- | --- | --- |
| 0 0 1 | 16.1318 | 5.47 | 2 | 7.2 | 0.2 | 12.8 | 26.1 |
| 0 1 −1 | 9.0675 | 9.75 | 2 | 35.1 | 1.6 | 9.7 | 4.8 |
| 0 0 2 | 8.0659 | 10.96 | 2 | 113.0 | 13.3 | 22.7 | 20.8 |
| 0 0 3 | 5.3773 | 16.47 | 2 | 140.8 | 9.0 | 27.5 | 13.6 |
| 0 2 −1 | 4.8568 | 18.25 | 2 | 205.6 | 15.6 | 37.0 | 20.2 |
| 0 2 0 | 4.7770 | 18.56 | 2 | 192.6 | 13.2 | 24.9 | 8.8 |
| 0 2 −2 | 4.5337 | 19.56 | 2 | 187.4 | 11.2 | 39.2 | 19.7 |
| 1 1 −1 | 4.5092 | 19.67 | 2 | 140.6 | 6.2 | 9.4 | 1.1 |
| 1 1 0 | 4.3808 | 20.25 | 2 | 181.6 | 9.8 | 26.5 | 8.4 |
| 0 2 1 | 4.3463 | 20.42 | 2 | 180.5 | 9.5 | 30.5 | 11.0 |
| −1 1 2 | 4.2410 | 20.93 | 2 | 219.7 | 13.4 | 36.4 | 14.9 |
| 0 0 4 | 4.0329 | 22.02 | 2 | 210.5 | 11.1 | 27.8 | 7.9 |
| 1 −1 2 | 4.0296 | 22.04 | 2 | 633.3 | 100.0 | 99.1 | 100.0 |
| 1 1 1 | 3.9930 | 22.25 | 2 | 178.0 | 7.7 | 27.8 | 7.7 |
| 1 1 −3 | 3.8812 | 22.90 | 2 | 616.0 | 87.4 | 94.2 | 84.1 |
| 0 2 2 | 3.7868 | 23.47 | 2 | 559.3 | 68.4 | 80.4 | 58.4 |
| −1 1 3 | 3.6932 | 24.08 | 2 | 214.0 | 9.5 | 17.3 | 2.6 |
| 0 0 5 | 3.2264 | 27.63 | 2 | 180.8 | 5.1 | 19.1 | 2.4 |
| −1 1 4 | 3.1828 | 28.01 | 2 | 188.6 | 5.4 | 13.7 | 1.2 |
| 0 2 −5 | 2.9678 | 30.09 | 2 | 473.7 | 29.0 | 11.7 | 0.8 |
| 1 −3 0 | 2.8632 | 31.21 | 2 | 401.6 | 19.3 | 13.8 | 1.0 |
| 1 −3 1 | 2.8624 | 31.22 | 2 | 211.6 | 5.3 | 19.9 | 2.1 |
| −1 1 5 | 2.7545 | 32.48 | 2 | 363.5 | 14.5 | 18.9 | 1.7 |
| −1 2 4 | 2.6950 | 33.22 | 2 | 24.1 | 0.1 | 35.0 | 5.7 |
| 1 2 −5 | 2.6874 | 33.31 | 2 | 52.4 | 0.3 | 32.4 | 4.9 |
| 1 3 −1 | 2.6684 | 33.56 | 2 | 430.8 | 19.0 | 14.4 | 1.0 |
| 1 1 4 | 2.6663 | 33.58 | 2 | 387.0 | 15.3 | 40.3 | 7.4 |
| 2 0 −1 | 2.6499 | 33.80 | 2 | 396.9 | 15.8 | 32.9 | 4.9 |
| 1 1 −6 | 2.5834 | 34.70 | 2 | 86.9 | 0.7 | 35.6 | 5.5 |
| 1 2 3 | 2.5631 | 34.98 | 2 | 111.2 | 1.2 | 39.6 | 6.7 |
| 0 3 3 | 2.5245 | 35.53 | 2 | 24.7 | 0.1 | 37.5 | 5.8 |
| 2 −1 1 | 2.5128 | 35.70 | 2 | 72.3 | 0.5 | 72.7 | 21.6 |
| −1 3 3 | 2.4406 | 36.80 | 2 | 73.8 | 0.5 | 69.1 | 18.5 |
| 2 1 −3 | 2.4357 | 36.87 | 2 | 29.8 | 0.1 | 47.5 | 8.7 |
| 1 2 −6 | 2.4159 | 37.19 | 2 | 64.0 | 0.3 | 45.1 | 7.7 |
| 2 −2 0 | 2.4050 | 37.36 | 2 | 183.5 | 2.7 | 39.1 | 5.7 |
| 2 0 −4 | 2.3887 | 37.63 | 2 | 57.6 | 0.3 | 38.6 | 5.5 |
| 2 −1 2 | 2.3868 | 37.66 | 2 | 82.6 | 0.5 | 38.2 | 5.4 |
| 0 4 −3 | 2.3686 | 37.96 | 2 | 269.8 | 5.7 | 95.3 | 33.2 |
| 2 −2 1 | 2.3588 | 38.12 | 2 | 84.0 | 0.5 | 48.6 | 8.6 |
| −2 2 2 | 2.3423 | 38.40 | 2 | 195.6 | 2.9 | 37.0 | 4.9 |
| 1 3 −5 | 2.3281 | 38.64 | 2 | 131.8 | 1.3 | 36.9 | 4.8 |
| 2 1 −4 | 2.3278 | 38.65 | 2 | 79.2 | 0.5 | 42.1 | 6.3 |
| −2 1 4 | 2.3071 | 39.01 | 2 | 44.5 | 0.1 | 51.0 | 9.0 |
| 1 3 2 | 2.3058 | 39.03 | 2 | 89.3 | 0.6 | 52.9 | 9.7 |
| 0 0 7 | 2.3045 | 39.05 | 2 | 353.0 | 9.1 | 39.5 | 5.4 |
| 0 4 1 | 2.2961 | 39.20 | 2 | 239.0 | 4.1 | 83.4 | 24.0 |
| 1 −1 6 | 2.2909 | 39.30 | 2 | 118.9 | 1.0 | 92.5 | 29.4 |
| 1 1 −7 | 2.2761 | 39.56 | 2 | 306.2 | 6.7 | 129.6 | 57.0 |
| 2 −2 2 | 2.2690 | 39.69 | 2 | 47.4 | 0.2 | 40.8 | 5.6 |
| 0 4 −4 | 2.2669 | 39.73 | 2 | 49.3 | 0.2 | 72.2 | 17.6 |
| 1 0 −7 | 2.2584 | 39.89 | 2 | 58.4 | 0.2 | 43.0 | 6.2 |
| 2 2 −2 | 2.2546 | 39.96 | 2 | 23.0 | 0.0 | 74.6 | 18.5 |
| 1 −4 2 | 2.2543 | 39.96 | 2 | 94.3 | 0.6 | 60.6 | 12.3 |
| −2 2 3 | 2.2446 | 40.14 | 2 | 276.2 | 5.3 | 49.1 | 8.0 |
| −1 3 4 | 2.2442 | 40.15 | 2 | 43.0 | 0.1 | 90.1 | 26.8 |
| 2 2 −1 | 2.2432 | 40.17 | 2 | 104.2 | 0.7 | 68.5 | 15.5 |
| 1 0 6 | 2.2369 | 40.28 | 2 | 104.8 | 0.8 | 80.0 | 21.0 |
| 2 −1 3 | 2.2340 | 40.34 | 2 | 26.0 | 0.0 | 50.9 | 8.5 |
| 2 0 −5 | 2.2273 | 40.47 | 2 | 196.2 | 2.6 | 37.9 | 4.7 |
| 2 2 −3 | 2.2228 | 40.55 | 2 | 159.3 | 1.7 | 66.3 | 14.3 |
| −1 4 1 | 2.2114 | 40.77 | 2 | 103.0 | 0.7 | 46.7 | 7.0 |
| 2 0 3 | 2.2021 | 40.95 | 2 | 135.4 | 1.2 | 43.6 | 6.1 |
| 0 4 2 | 2.1732 | 41.52 | 2 | 217.5 | 3.0 | 59.7 | 11.1 |
| 1 3 3 | 2.1352 | 42.29 | 2 | 262.3 | 4.2 | 104.0 | 32.6 |
| 1 4 −3 | 2.1304 | 42.39 | 2 | 52.9 | 0.2 | 48.7 | 7.1 |
| 2 −3 1 | 2.1177 | 42.66 | 2 | 66.6 | 0.3 | 51.3 | 7.8 |
| 2 2 1 | 2.1044 | 42.94 | 2 | 395.3 | 9.3 | 5.4 | 0.1 |
| 1 −4 4 | 2.0848 | 43.37 | 2 | 56.8 | 0.2 | 69.8 | 14.1 |
| 1 1 6 | 2.0804 | 43.46 | 2 | 76.1 | 0.3 | 40.6 | 4.7 |
| 1 2 5 | 2.0739 | 43.61 | 2 | 110.3 | 0.7 | 45.9 | 6.0 |
| 2 −3 2 | 2.0634 | 43.84 | 2 | 41.1 | 0.1 | 49.3 | 6.9 |
| 0 4 3 | 2.0349 | 44.49 | 2 | 328.8 | 5.9 | 103.1 | 29.3 |
| 1 −1 7 | 2.0328 | 44.54 | 2 | 133.8 | 1.0 | 49.9 | 6.9 |
| 1 1 −8 | 2.0249 | 44.72 | 2 | 196.0 | 2.1 | 43.8 | 5.2 |
| 2 −2 4 | 2.0148 | 44.96 | 2 | 530.6 | 15.0 | 134.4 | 48.9 |
| 0 4 −6 | 1.9985 | 45.34 | 2 | 72.5 | 0.3 | 41.1 | 4.5 |
| 1 4 −5 | 1.9902 | 45.54 | 2 | 100.6 | 0.5 | 49.6 | 6.5 |
| −2 1 6 | 1.9863 | 45.64 | 2 | 94.0 | 0.5 | 41.8 | 4.6 |
| 1 0 7 | 1.9845 | 45.68 | 2 | 84.3 | 0.4 | 63.2 | 10.5 |
| 2 −3 3 | 1.9825 | 45.73 | 2 | 41.3 | 0.1 | 42.8 | 4.8 |
| 2 3 −2 | 1.9798 | 45.79 | 2 | 72.8 | 0.3 | 47.7 | 6.0 |
| 2 3 −1 | 1.9621 | 46.23 | 2 | 41.2 | 0.1 | 48.5 | 6.1 |
| 2 2 −6 | 1.9406 | 46.77 | 2 | 527.3 | 13.6 | 160.2 | 64.9 |
| 2 3 0 | 1.9171 | 47.38 | 2 | 129.3 | 0.8 | 51.7 | 6.6 |
| 1 4 2 | 1.9087 | 47.60 | 2 | 156.5 | 1.2 | 48.4 | 5.7 |
| −1 1 8 | 1.8994 | 47.85 | 2 | 75.2 | 0.3 | 42.5 | 4.4 |
| 0 4 4 | 1.8934 | 48.01 | 2 | 374.0 | 6.4 | 115.0 | 32.0 |
| −1 3 6 | 1.8799 | 48.38 | 2 | 333.4 | 5.0 | 89.9 | 19.3 |
| 1 −5 1 | 1.8792 | 48.40 | 2 | 175.6 | 1.4 | 53.1 | 6.7 |
| 1 −3 7 | 1.8770 | 48.46 | 2 | 504.7 | 11.5 | 122.3 | 35.6 |
| 2 −4 0 | 1.8680 | 48.71 | 2 | 108.7 | 0.5 | 60.8 | 8.7 |
| 1 1 7 | 1.8641 | 48.82 | 2 | 73.3 | 0.2 | 47.2 | 5.2 |
| 2 3 1 | 1.8502 | 49.21 | 2 | 53.4 | 0.1 | 43.9 | 4.5 |
| 2 −4 2 | 1.8337 | 49.68 | 2 | 392.3 | 6.6 | 105.7 | 25.5 |
| 1 3 −8 | 1.8311 | 49.75 | 2 | 480.4 | 9.8 | 121.6 | 33.7 |
| −1 5 1 | 1.8219 | 50.02 | 2 | 324.4 | 4.4 | 73.8 | 12.3 |
| 1 1 −9 | 1.8183 | 50.13 | 2 | 125.1 | 0.7 | 48.9 | 5.4 |
| 0 2 −9 | 1.8029 | 50.59 | 2 | 223.9 | 2.1 | 74.5 | 12.3 |
| 1 −2 8 | 1.8005 | 50.66 | 2 | 104.2 | 0.4 | 55.8 | 6.9 |
| −2 3 5 | 1.7873 | 51.06 | 2 | 95.7 | 0.4 | 55.2 | 6.7 |
| 2 −4 3 | 1.7836 | 51.17 | 2 | 292.9 | 3.4 | 88.7 | 17.1 |
| 2 3 2 | 1.7683 | 51.65 | 2 | 148.7 | 0.9 | 54.2 | 6.3 |
| −1 5 2 | 1.7627 | 51.83 | 2 | 258.1 | 2.6 | 58.3 | 7.2 |
| 0 4 5 | 1.7566 | 52.02 | 2 | 180.3 | 1.2 | 48.6 | 5.0 |
| 2 0 −8 | 1.7497 | 52.24 | 2 | 358.6 | 4.9 | 80.9 | 13.8 |
| −1 2 8 | 1.7496 | 52.24 | 2 | 139.8 | 0.7 | 52.3 | 5.8 |
| 0 2 8 | 1.7357 | 52.69 | 2 | 233.4 | 2.0 | 47.2 | 4.6 |
| 1 5 0 | 1.7334 | 52.77 | 2 | 235.2 | 2.1 | 70.9 | 10.4 |
| 2 0 6 | 1.7283 | 52.93 | 2 | 448.4 | 7.4 | 81.1 | 13.5 |
| −1 3 7 | 1.7234 | 53.10 | 2 | 291.6 | 3.1 | 81.3 | 13.5 |
| 1 −3 8 | 1.7208 | 53.19 | 2 | 98.4 | 0.4 | 51.5 | 5.4 |
| −1 1 9 | 1.7125 | 53.46 | 2 | 199.0 | 1.4 | 71.1 | 10.2 |
| 3 −1 1 | 1.7109 | 53.52 | 2 | 423.7 | 6.5 | 100.0 | 20.2 |
| 3 0 −4 | 1.7093 | 53.57 | 2 | 87.5 | 0.3 | 47.8 | 4.6 |
| 1 2 7 | 1.7061 | 53.68 | 2 | 170.3 | 1.0 | 58.0 | 6.8 |
| 2 4 −4 | 1.7052 | 53.71 | 2 | 431.7 | 6.6 | 102.4 | 21.0 |
| 1 5 1 | 1.6808 | 54.55 | 2 | 365.9 | 4.6 | 116.0 | 26.3 |
| 3 1 0 | 1.6792 | 54.61 | 2 | 28.6 | 0.0 | 58.4 | 6.7 |
| 3 1 −4 | 1.6760 | 54.72 | 2 | 374.8 | 4.8 | 61.3 | 7.3 |
| 1 3 6 | 1.6685 | 54.99 | 2 | 320.6 | 3.5 | 52.3 | 5.3 |
| 3 −1 2 | 1.6600 | 55.30 | 2 | 158.6 | 0.8 | 50.8 | 4.9 |
| 1 5 −6 | 1.6501 | 55.66 | 2 | 362.4 | 4.3 | 50.9 | 4.9 |
| 1 −1 9 | 1.6486 | 55.71 | 2 | 429.6 | 6.1 | 86.7 | 14.2 |
| 2 2 5 | 1.6392 | 56.06 | 2 | 201.5 | 1.3 | 81.9 | 12.6 |
| −3 1 5 | 1.6324 | 56.31 | 2 | 290.0 | 2.7 | 90.5 | 15.3 |
| −3 2 4 | 1.6211 | 56.74 | 2 | 89.9 | 0.3 | 49.6 | 4.5 |
| 0 6 −1 | 1.6171 | 56.90 | 2 | 267.2 | 2.2 | 55.3 | 5.6 |
| −2 5 1 | 1.6115 | 57.11 | 2 | 149.3 | 0.7 | 84.1 | 12.9 |
| 2 3 4 | 1.5846 | 58.17 | 2 | 173.9 | 0.9 | 63.8 | 7.2 |
| 0 2 9 | 1.5762 | 58.51 | 2 | 311.3 | 2.8 | 77.3 | 10.5 |
| −3 1 6 | 1.5660 | 58.93 | 2 | 303.2 | 2.7 | 87.2 | 13.2 |
| 1 −5 7 | 1.5554 | 59.37 | 2 | 160.2 | 0.7 | 50.4 | 4.4 |
| 0 6 1 | 1.5541 | 59.43 | 2 | 128.5 | 0.5 | 55.4 | 5.3 |
| 3 1 3 | 1.5173 | 61.02 | 2 | 441.0 | 5.2 | 123.8 | 25.2 |
| 3 3 −2 | 1.5012 | 61.74 | 2 | 363.4 | 3.4 | 57.7 | 5.4 |
| 1 −4 9 | 1.4944 | 62.06 | 2 | 48.7 | 0.1 | 59.9 | 5.8 |
| 0 4 −10 | 1.4839 | 62.54 | 2 | 400.1 | 4.1 | 98.5 | 15.4 |
| −2 2 9 | 1.4789 | 62.78 | 2 | 285.8 | 2.1 | 64.3 | 6.5 |
| 2 2 −10 | 1.4787 | 62.79 | 2 | 193.3 | 0.9 | 69.0 | 7.5 |
| −3 3 5 | 1.4703 | 63.19 | 2 | 124.9 | 0.4 | 53.4 | 4.5 |
| 2 −6 1 | 1.4371 | 64.83 | 2 | 333.6 | 2.6 | 98.6 | 14.6 |
| 2 −6 0 | 1.4316 | 65.10 | 2 | 192.6 | 0.9 | 69.3 | 7.2 |
| 0 6 −8 | 1.3951 | 67.03 | 2 | 327.6 | 2.3 | 81.6 | 9.6 |
| 1 −5 9 | 1.3891 | 67.36 | 2 | 136.9 | 0.4 | 58.6 | 4.9 |
| 0 7 −1 | 1.3838 | 67.65 | 2 | 115.1 | 0.3 | 66.7 | 6.3 |
| 3 4 −3 | 1.3805 | 67.83 | 2 | 117.1 | 0.3 | 56.3 | 4.5 |
| −1 3 10 | 1.3558 | 69.24 | 2 | 126.7 | 0.3 | 56.2 | 4.4 |
| 1 −3 11 | 1.3540 | 69.35 | 2 | 184.3 | 0.7 | 77.4 | 8.2 |
| 1 −7 4 | 1.3525 | 69.43 | 2 | 260.5 | 1.4 | 65.8 | 5.9 |

### Limits

As a test, six supercells were drawn from the harmonic phonons' own distribution of displacements, with zero-point motion. This is the rms force that the harmonic constants miss in them, as a share of the whole, at the first of 100, 300 and 600 K where it passes 40%. The test's supercell is smaller than the phonons', and has harmonic constants of its own. A large share need not shift an element's mean frequency much.

| T (K) | All atoms of F1 | F | Zr | In | Ta |
| --- | --- | --- | --- | --- | --- |
| 300 | 64% | 64% | 29% | 80% | 39% |

Texture, absorption, anomalous scattering and diffuse scattering are left out. Each ordering is periodic, so lines that come only from its order would be weaker, broader or absent in a disordered sample. Neutrons are strongly absorbed by natural In, and that absorption is left out. With the force constants interpolated between the supercell's own wave vectors, F1 has imaginary modes down to 0.57i THz, which are left out of any sum that meets them. At q = (−1/9, −1/9, 1/9) in the conventional cell's reciprocal axes, interpolation gives 0.57i THz, and a supercell that holds that wave vector gives 0.36 THz. So that mode is an artefact of the interpolation. False softness tends to overstate the atoms' thermal motion, and makes other values that hang on the lowest modes less sure. In F1 64% of the rms force at 300 K isn't harmonic, so its values at that temperature and above are rough. No separate long-range electric term is added to the phonons, so the splitting of longitudinal from transverse optical modes is missing at Γ and rough near it.



Further known sources of error: the form of the fit or interpolation.

## Local structure and the atoms' vibrations of polymorph F1

The phonons here are calculated in the learned interatomic potential that was used for the structure search.

Total scattering and X-ray absorption fine structure see distances between atoms, blurred by vibration. Neighbours tend to move together, so the blur is less than their separate motions would give. For two atoms joined by the unit vector d, the mean square relative displacement is σ² = d·U₁·d + d·U₂·d − 2⟨(d·u₁)(d·u₂)⟩, where U is an atom's own mean square displacement and the last term is summed over all the phonons with their phases.

Polymorph F1's values are those of ordering F1-1 (P1, 58 atoms) alone. It stands for 100% of the weight at 300 K, which is its own and that of any other orderings that weren't calculated and are assigned to it. It is periodic, so disorder among the sites isn't included.

### Polymorph F1

The phonons are the learned potential's, from a supercell of 3016 atoms and a mesh of 12×6×4 wave vectors. Distances are those of its static structure, with no thermal expansion.

#### Near contacts

Each row is a set of contacts that symmetry makes equal, in the first shell of its two elements. Two elements are listed if their shortest distance is within 1.25 times the larger of their nearest-neighbour distances. A shell ends at the widest gap in their distances that begins within 1.35 times the shortest. σ² is in Å². The last column is the share of the two atoms' separate motion at 300 K that their moving together removes.

| Pair | Length (Å) | In the primitive cell | σ² at 20 K | σ² at 100 K | σ² at 200 K | σ² at 300 K | σ² at 450 K | σ² at 600 K | Correlation |
| --- | --- | --- | --- | --- | --- | --- | --- | --- | --- |
| Zr–F | 1.975 | 1 | 0.0022 | 0.0025 | 0.0032 | 0.0040 | 0.0054 | 0.0068 | 80% |
| Zr–F | 2.015 | 1 | 0.0021 | 0.0022 | 0.0024 | 0.0029 | 0.0037 | 0.0046 | 82% |
| Zr–F | 2.045 | 1 | 0.0023 | 0.0024 | 0.0027 | 0.0032 | 0.0042 | 0.0052 | 82% |
| Zr–F | 2.056 | 1 | 0.0023 | 0.0024 | 0.0027 | 0.0033 | 0.0043 | 0.0054 | 82% |
| Zr–F | 2.057 | 1 | 0.0022 | 0.0023 | 0.0026 | 0.0031 | 0.0040 | 0.0051 | 81% |
| Zr–F | 2.064 | 1 | 0.0024 | 0.0025 | 0.0029 | 0.0035 | 0.0046 | 0.0058 | 87% |
| Zr–F | 2.074 | 1 | 0.0026 | 0.0027 | 0.0031 | 0.0038 | 0.0050 | 0.0064 | 79% |
| Zr–F | 2.084 | 1 | 0.0025 | 0.0026 | 0.0030 | 0.0036 | 0.0048 | 0.0061 | 85% |
| Zr–F | 2.086 | 1 | 0.0023 | 0.0024 | 0.0028 | 0.0034 | 0.0045 | 0.0057 | 78% |
| Zr–F | 2.088 | 1 | 0.0023 | 0.0025 | 0.0028 | 0.0035 | 0.0046 | 0.0058 | 78% |
| Zr–F | 2.088 | 1 | 0.0024 | 0.0025 | 0.0029 | 0.0035 | 0.0047 | 0.0059 | 79% |
| Zr–F | 2.090 | 1 | 0.0026 | 0.0026 | 0.0031 | 0.0037 | 0.0050 | 0.0063 | 80% |
| Zr–F | 2.104 | 1 | 0.0026 | 0.0027 | 0.0031 | 0.0038 | 0.0051 | 0.0065 | 81% |
| Zr–F | 2.126 | 1 | 0.0026 | 0.0028 | 0.0033 | 0.0041 | 0.0056 | 0.0071 | 76% |
| Zr–F | 2.213 | 1 | 0.0035 | 0.0039 | 0.0052 | 0.0068 | 0.0096 | 0.0124 | 63% |
| In–F | 2.032 | 1 | 0.0021 | 0.0021 | 0.0024 | 0.0028 | 0.0036 | 0.0046 | 84% |
| In–F | 2.033 | 1 | 0.0021 | 0.0022 | 0.0024 | 0.0029 | 0.0037 | 0.0047 | 85% |
| In–F | 2.033 | 1 | 0.0021 | 0.0022 | 0.0025 | 0.0029 | 0.0038 | 0.0047 | 82% |
| In–F | 2.034 | 1 | 0.0022 | 0.0022 | 0.0025 | 0.0030 | 0.0040 | 0.0050 | 84% |
| In–F | 2.040 | 1 | 0.0021 | 0.0022 | 0.0025 | 0.0030 | 0.0039 | 0.0049 | 84% |
| In–F | 2.043 | 1 | 0.0022 | 0.0022 | 0.0026 | 0.0031 | 0.0040 | 0.0050 | 81% |
| In–F | 2.044 | 1 | 0.0022 | 0.0022 | 0.0025 | 0.0030 | 0.0040 | 0.0050 | 82% |
| In–F | 2.046 | 1 | 0.0022 | 0.0022 | 0.0025 | 0.0030 | 0.0039 | 0.0050 | 82% |
| In–F | 2.047 | 1 | 0.0021 | 0.0022 | 0.0026 | 0.0031 | 0.0040 | 0.0050 | 84% |
| In–F | 2.050 | 1 | 0.0022 | 0.0023 | 0.0026 | 0.0031 | 0.0040 | 0.0051 | 82% |
| In–F | 2.052 | 1 | 0.0024 | 0.0025 | 0.0029 | 0.0035 | 0.0046 | 0.0059 | 82% |
| In–F | 2.054 | 1 | 0.0023 | 0.0024 | 0.0027 | 0.0033 | 0.0043 | 0.0055 | 85% |
| In–F | 2.054 | 1 | 0.0023 | 0.0023 | 0.0027 | 0.0032 | 0.0042 | 0.0053 | 83% |
| In–F | 2.057 | 1 | 0.0022 | 0.0023 | 0.0026 | 0.0032 | 0.0041 | 0.0052 | 85% |
| In–F | 2.057 | 1 | 0.0024 | 0.0026 | 0.0032 | 0.0039 | 0.0053 | 0.0067 | 89% |
| In–F | 2.059 | 1 | 0.0022 | 0.0023 | 0.0026 | 0.0032 | 0.0042 | 0.0053 | 82% |
| In–F | 2.061 | 1 | 0.0023 | 0.0024 | 0.0027 | 0.0033 | 0.0043 | 0.0054 | 84% |
| In–F | 2.062 | 1 | 0.0022 | 0.0023 | 0.0026 | 0.0032 | 0.0042 | 0.0053 | 81% |
| In–F | 2.064 | 1 | 0.0023 | 0.0024 | 0.0028 | 0.0034 | 0.0045 | 0.0057 | 83% |
| In–F | 2.066 | 1 | 0.0022 | 0.0023 | 0.0027 | 0.0033 | 0.0043 | 0.0055 | 82% |
| In–F | 2.066 | 1 | 0.0023 | 0.0024 | 0.0029 | 0.0035 | 0.0046 | 0.0058 | 83% |
| In–F | 2.078 | 1 | 0.0024 | 0.0025 | 0.0029 | 0.0036 | 0.0048 | 0.0061 | 81% |
| In–F | 2.086 | 1 | 0.0026 | 0.0028 | 0.0033 | 0.0041 | 0.0055 | 0.0070 | 81% |
| In–F | 2.088 | 1 | 0.0024 | 0.0026 | 0.0030 | 0.0037 | 0.0050 | 0.0064 | 77% |
| In–F | 2.089 | 1 | 0.0025 | 0.0026 | 0.0031 | 0.0039 | 0.0052 | 0.0066 | 81% |
| In–F | 2.094 | 1 | 0.0025 | 0.0027 | 0.0034 | 0.0043 | 0.0058 | 0.0075 | 78% |
| In–F | 2.109 | 1 | 0.0025 | 0.0027 | 0.0033 | 0.0041 | 0.0056 | 0.0071 | 78% |
| In–F | 2.123 | 1 | 0.0027 | 0.0029 | 0.0036 | 0.0046 | 0.0063 | 0.0081 | 75% |
| In–F | 2.129 | 1 | 0.0025 | 0.0028 | 0.0035 | 0.0044 | 0.0060 | 0.0077 | 77% |
| In–F | 2.132 | 1 | 0.0028 | 0.0034 | 0.0047 | 0.0062 | 0.0087 | 0.0113 | 82% |
| In–F | 2.136 | 1 | 0.0031 | 0.0033 | 0.0042 | 0.0054 | 0.0075 | 0.0097 | 77% |
| In–F | 2.144 | 1 | 0.0030 | 0.0032 | 0.0041 | 0.0052 | 0.0072 | 0.0093 | 72% |
| In–F | 2.170 | 1 | 0.0034 | 0.0039 | 0.0053 | 0.0071 | 0.0100 | 0.0131 | 70% |
| In–F | 2.171 | 1 | 0.0029 | 0.0034 | 0.0045 | 0.0060 | 0.0084 | 0.0108 | 69% |
| In–F | 2.171 | 1 | 0.0033 | 0.0038 | 0.0051 | 0.0068 | 0.0095 | 0.0124 | 69% |
| In–F | 2.184 | 1 | 0.0029 | 0.0035 | 0.0047 | 0.0063 | 0.0088 | 0.0114 | 64% |
| In–F | 2.213 | 1 | 0.0033 | 0.0043 | 0.0063 | 0.0086 | 0.0123 | 0.0162 | 68% |
| In–F | 2.237 | 1 | 0.0032 | 0.0041 | 0.0060 | 0.0082 | 0.0117 | 0.0153 | 64% |
| In–F | 2.289 | 1 | 0.0035 | 0.0052 | 0.0081 | 0.0114 | 0.0165 | 0.0217 | 51% |
| In–F | 2.496 | 1 | 0.0134 | 0.0395 | 0.0759 | 0.1130 | 0.1688 | 0.2247 | −46% |
| Ta–F | 1.827 | 1 | 0.0014 | 0.0014 | 0.0014 | 0.0015 | 0.0017 | 0.0020 | 95% |
| Ta–F | 1.831 | 1 | 0.0014 | 0.0014 | 0.0014 | 0.0015 | 0.0017 | 0.0020 | 95% |
| Ta–F | 1.832 | 1 | 0.0014 | 0.0014 | 0.0014 | 0.0015 | 0.0017 | 0.0020 | 93% |
| Ta–F | 1.833 | 1 | 0.0014 | 0.0014 | 0.0014 | 0.0015 | 0.0017 | 0.0020 | 94% |
| Ta–F | 1.833 | 1 | 0.0014 | 0.0014 | 0.0014 | 0.0015 | 0.0017 | 0.0020 | 95% |
| Ta–F | 1.835 | 1 | 0.0014 | 0.0014 | 0.0014 | 0.0015 | 0.0017 | 0.0020 | 94% |
| Ta–F | 1.837 | 1 | 0.0014 | 0.0014 | 0.0014 | 0.0015 | 0.0018 | 0.0021 | 92% |
| Ta–F | 1.840 | 1 | 0.0014 | 0.0014 | 0.0014 | 0.0015 | 0.0018 | 0.0021 | 94% |
| Ta–F | 1.840 | 1 | 0.0014 | 0.0014 | 0.0014 | 0.0015 | 0.0018 | 0.0021 | 93% |
| Ta–F | 1.851 | 1 | 0.0015 | 0.0015 | 0.0015 | 0.0016 | 0.0019 | 0.0023 | 93% |
| Ta–F | 1.852 | 1 | 0.0015 | 0.0015 | 0.0015 | 0.0017 | 0.0020 | 0.0024 | 94% |
| Ta–F | 1.853 | 1 | 0.0015 | 0.0015 | 0.0015 | 0.0016 | 0.0019 | 0.0023 | 92% |
| Ta–F | 1.947 | 1 | 0.0019 | 0.0019 | 0.0021 | 0.0024 | 0.0030 | 0.0037 | 89% |
| Ta–F | 1.950 | 1 | 0.0018 | 0.0019 | 0.0020 | 0.0023 | 0.0029 | 0.0036 | 91% |
| Ta–F | 1.970 | 1 | 0.0020 | 0.0020 | 0.0022 | 0.0026 | 0.0033 | 0.0041 | 90% |
| Ta–F | 1.985 | 1 | 0.0019 | 0.0020 | 0.0021 | 0.0025 | 0.0032 | 0.0039 | 90% |
| Ta–F | 1.985 | 1 | 0.0020 | 0.0020 | 0.0022 | 0.0026 | 0.0033 | 0.0042 | 86% |
| Ta–F | 1.999 | 1 | 0.0020 | 0.0021 | 0.0023 | 0.0027 | 0.0035 | 0.0044 | 87% |
| Ta–F | 2.005 | 1 | 0.0020 | 0.0021 | 0.0023 | 0.0027 | 0.0035 | 0.0044 | 91% |
| Ta–F | 2.007 | 1 | 0.0020 | 0.0021 | 0.0023 | 0.0027 | 0.0035 | 0.0044 | 91% |
| Ta–F | 2.011 | 1 | 0.0022 | 0.0023 | 0.0027 | 0.0033 | 0.0043 | 0.0055 | 85% |
| Ta–F | 2.021 | 1 | 0.0021 | 0.0021 | 0.0024 | 0.0028 | 0.0036 | 0.0045 | 91% |
| Ta–F | 2.048 | 1 | 0.0023 | 0.0025 | 0.0029 | 0.0036 | 0.0047 | 0.0060 | 83% |
| Ta–F | 2.089 | 1 | 0.0023 | 0.0025 | 0.0030 | 0.0038 | 0.0051 | 0.0064 | 83% |
| Ta–F | 2.091 | 1 | 0.0024 | 0.0026 | 0.0032 | 0.0040 | 0.0055 | 0.0070 | 83% |

Where a shell is narrow, a measurement sees its thermal σ² and the static variance of its lengths added together. By kind, and split at any gap of over 0.2 Å, these are:

| Pair | Contacts in the primitive cell | Mean length (Å) | Static variance (Å²) | Thermal σ² at 20 K (Å²) | At 300 K | Range of lengths (Å) | Range of σ² at 300 K |
| --- | --- | --- | --- | --- | --- | --- | --- |
| Zr–F | 15 | 2.078 | 0.0026 | 0.0025 | 0.0037 | 1.975 to 2.213 | 0.0029 to 0.0068 |
| In–F from 2.03 Å | 39 | 2.095 | 0.0038 | 0.0025 | 0.0044 | 2.032 to 2.289 | 0.0028 to 0.0114 |
| In–F from 2.50 Å | 1 | 2.496 | 0.0000 | 0.0134 | 0.1130 | 2.496 to 2.496 | 0.1130 to 0.1130 |
| Ta–F | 25 | 1.927 | 0.0082 | 0.0017 | 0.0023 | 1.827 to 2.091 | 0.0015 to 0.0040 |

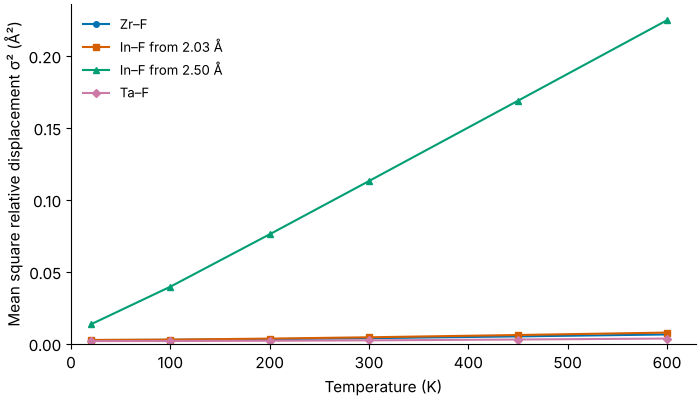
The mean σ² of each kind of near contact in F1. A stiff bond has a small value that rises slowly.

#### Pair distribution

Every pair within 13.5 Å adds a Gaussian of variance σ² at its distance. With ρᵢⱼ(r) the pairs of two elements per Å and per atom, each counted from both of its atoms, ρ the atoms per Å³ and w an element's weight, G(r) = Σ wᵢ·wⱼ·ρᵢⱼ(r)/(⟨w⟩²·r) − 4πr·ρ. Here ρ = 1/14.389. For X-rays w is taken as the atomic number, and for neutrons it is the natural element's scattering length in pymatgen's table. At 300 K, in 1/Å²:

| r (Å) | X-rays | neutrons |
| --- | --- | --- |
| 1.20 | −1.05 | −1.05 |
| 1.30 | −1.14 | −1.14 |
| 1.40 | −1.22 | −1.22 |
| 1.50 | −1.31 | −1.31 |
| 1.60 | −1.40 | −1.40 |
| 1.70 | −1.47 | −1.48 |
| 1.80 | 1.19 | 0.23 |
| 1.90 | 0.58 | −0.16 |
| 2.00 | 4.31 | 2.48 |
| 2.10 | 4.07 | 2.46 |
| 2.20 | −0.29 | −0.73 |
| 2.30 | −1.49 | −1.28 |
| 2.40 | −1.67 | −0.65 |
| 2.50 | −1.53 | 0.50 |
| 2.60 | −1.37 | 1.55 |
| 2.70 | −1.34 | 1.99 |
| 2.80 | −1.53 | 1.47 |
| 2.90 | −1.81 | 0.55 |
| 3.00 | −2.04 | −0.22 |
| 3.10 | −2.23 | −0.83 |
| 3.20 | −2.35 | −1.28 |
| 3.30 | −2.28 | −1.49 |
| 3.40 | −1.58 | −1.44 |
| 3.50 | −0.78 | −1.35 |
| 3.60 | −1.52 | −1.37 |
| 3.70 | −1.58 | −1.01 |
| 3.80 | −0.76 | −0.15 |
| 3.90 | 2.27 | 0.28 |
| 4.00 | 5.88 | 0.88 |
| 4.10 | 4.83 | 0.97 |
| 4.20 | 1.04 | 0.24 |
| 4.30 | −0.26 | −0.09 |
| 4.40 | −0.35 | 0.09 |
| 4.50 | −0.26 | 0.36 |
| 4.60 | −0.35 | 0.42 |
| 4.70 | −0.60 | 0.26 |
| 4.80 | −0.85 | 0.01 |
| 4.90 | −0.95 | −0.11 |
| 5.00 | −0.75 | 0.01 |
| 5.10 | −0.25 | 0.32 |
| 5.20 | 0.85 | 0.73 |
| 5.30 | 2.57 | 1.14 |
| 5.40 | 3.42 | 1.26 |
| 5.50 | 2.83 | 0.95 |
| 5.60 | 1.87 | 0.45 |
| 5.70 | 1.28 | 0.01 |
| 5.80 | 1.06 | −0.18 |
| 5.90 | 1.13 | −0.07 |
| 6.00 | 0.96 | 0.11 |
| 6.10 | −0.07 | −0.10 |
| 6.20 | −1.16 | −0.54 |
| 6.30 | −1.75 | −0.81 |
| 6.40 | −2.01 | −0.89 |
| 6.50 | −1.98 | −0.83 |
| 6.60 | −1.59 | −0.64 |
| 6.70 | −0.96 | −0.37 |
| 6.80 | −0.29 | −0.12 |
| 6.90 | 0.17 | 0.05 |
| 7.00 | 0.14 | 0.08 |
| 7.10 | −0.38 | −0.02 |
| 7.20 | −1.08 | −0.14 |
| 7.30 | −1.64 | −0.18 |
| 7.40 | −1.77 | −0.13 |
| 7.50 | −1.56 | −0.04 |
| 7.60 | −1.47 | 0.05 |
| 7.70 | −1.68 | 0.06 |
| 7.80 | −1.56 | 0.06 |
| 7.90 | −0.67 | 0.19 |
| 8.00 | 0.24 | 0.34 |

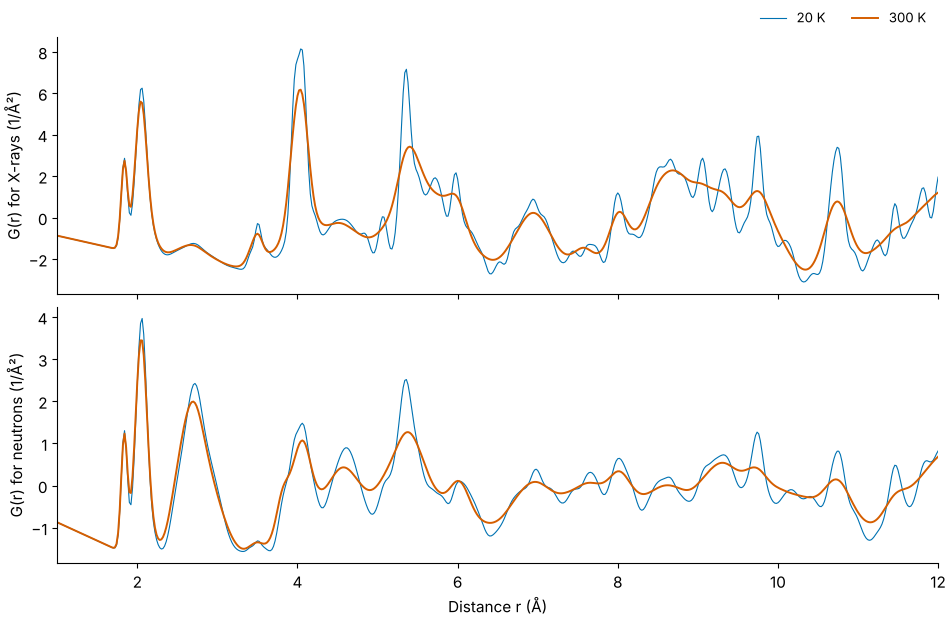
The reduced pair distribution function of F1 at 20 and 300 K, weighted for X-rays and for neutrons. The peaks' widths come from harmonic vibration alone, with no instrument's blur.

#### Kinetic energies and isotopes

An atom's kinetic energy K is half of its share of every mode's energy, and its mean force constant is its mass times its mean square angular frequency. K exceeds the classical 3kT/2 by an amount that, when hot, goes as the force constant over the mass, so among one element's sites the stiffest draws the heavy isotopes most. Modes too soft to count elsewhere are given their classical energy here. For a nominal isotope one unit heavier than the element's mean mass m, whether or not it has one, ln β = (K/kT − 3/2)/(m + 1), to first order in the mass. For the first site below at 300 K that is (47.615/25.852 − 1.5)/(19.00 + 1) = 17.09×10⁻³. Between two phases at equilibrium the difference of their 1000 ln β is the vibrational part of the fractionation, per thousand. In the heaviest elements the nucleus's size matters more.

| Element | Atoms | Nearest neighbour (Å) | K at 20 K (meV) | K at 300 K | K at 600 K | Force constant (N/m) | 1000 ln β at 300 K | At 600 K |
| --- | --- | --- | --- | --- | --- | --- | --- | --- |
| F | 1 | 1.985 | 28.936 | 47.615 | 82.281 | 146 | 17.09 | 4.57 |
| F | 1 | 2.021 | 28.901 | 47.349 | 82.106 | 140 | 16.58 | 4.40 |
| F | 1 | 2.057 | 27.833 | 47.151 | 82.021 | 138 | 16.19 | 4.32 |
| F | 1 | 2.033 | 28.117 | 47.346 | 82.143 | 142 | 16.57 | 4.44 |
| F | 1 | 2.032 | 28.138 | 47.435 | 82.196 | 143 | 16.75 | 4.49 |
| F | 1 | 1.950 | 29.648 | 47.935 | 82.456 | 151 | 17.71 | 4.74 |
| F | 1 | 1.833 | 30.926 | 50.428 | 84.047 | 204 | 22.53 | 6.28 |
| F | 1 | 1.840 | 30.302 | 50.105 | 83.851 | 198 | 21.91 | 6.09 |
| F | 1 | 1.831 | 31.123 | 50.420 | 84.043 | 204 | 22.52 | 6.27 |
| F | 1 | 1.999 | 28.588 | 47.112 | 81.975 | 136 | 16.12 | 4.27 |
| F | 1 | 2.007 | 29.470 | 47.641 | 82.269 | 145 | 17.14 | 4.56 |
| F | 1 | 2.034 | 30.585 | 48.379 | 82.698 | 159 | 18.57 | 4.97 |
| F | 1 | 2.045 | 30.176 | 47.873 | 82.363 | 148 | 17.59 | 4.65 |
| F | 1 | 2.015 | 29.563 | 47.927 | 82.461 | 152 | 17.70 | 4.74 |
| F | 1 | 1.833 | 30.376 | 50.253 | 83.958 | 201 | 22.19 | 6.19 |
| F | 1 | 1.827 | 30.902 | 50.535 | 84.129 | 207 | 22.74 | 6.36 |
| F | 1 | 1.985 | 28.713 | 47.276 | 82.078 | 139 | 16.44 | 4.37 |
| F | 1 | 2.044 | 28.718 | 47.393 | 82.154 | 142 | 16.66 | 4.45 |
| F | 1 | 2.033 | 28.916 | 47.351 | 82.114 | 140 | 16.58 | 4.41 |
| F | 1 | 2.084 | 27.251 | 46.528 | 81.656 | 126 | 14.99 | 3.96 |
| F | 1 | 1.840 | 30.661 | 50.261 | 83.938 | 200 | 22.21 | 6.17 |
| F | 1 | 2.052 | 30.801 | 47.758 | 82.280 | 145 | 17.37 | 4.57 |
| F | 1 | 2.086 | 32.394 | 48.476 | 82.664 | 157 | 18.76 | 4.94 |
| F | 1 | 2.064 | 28.935 | 47.280 | 82.054 | 138 | 16.44 | 4.35 |
| F | 1 | 1.851 | 31.999 | 50.274 | 83.866 | 197 | 22.24 | 6.10 |
| F | 1 | 2.047 | 26.031 | 46.684 | 81.800 | 131 | 15.29 | 4.10 |
| F | 1 | 2.050 | 27.713 | 46.940 | 81.906 | 134 | 15.79 | 4.21 |
| F | 1 | 2.040 | 28.447 | 47.618 | 82.303 | 147 | 17.10 | 4.59 |
| F | 1 | 2.054 | 30.053 | 47.857 | 82.372 | 148 | 17.56 | 4.66 |
| F | 1 | 1.853 | 31.735 | 50.185 | 83.808 | 195 | 22.06 | 6.05 |
| F | 1 | 2.011 | 32.010 | 48.850 | 82.901 | 165 | 19.48 | 5.17 |
| F | 1 | 1.837 | 31.031 | 50.332 | 83.977 | 202 | 22.35 | 6.21 |
| F | 1 | 1.947 | 28.754 | 47.543 | 82.246 | 145 | 16.95 | 4.54 |
| F | 1 | 2.005 | 28.975 | 47.346 | 82.112 | 140 | 16.57 | 4.41 |
| F | 1 | 2.064 | 30.078 | 47.728 | 82.306 | 146 | 17.31 | 4.59 |
| F | 1 | 1.975 | 28.141 | 47.267 | 82.076 | 139 | 16.42 | 4.37 |
| F | 1 | 2.074 | 31.079 | 47.809 | 82.301 | 146 | 17.47 | 4.59 |
| F | 1 | 1.852 | 32.174 | 50.258 | 83.841 | 196 | 22.20 | 6.08 |
| F | 1 | 2.048 | 30.842 | 48.112 | 82.486 | 151 | 18.05 | 4.77 |
| F | 1 | 1.835 | 30.978 | 50.425 | 84.040 | 204 | 22.53 | 6.27 |
| F | 1 | 2.043 | 28.288 | 47.271 | 82.088 | 140 | 16.43 | 4.38 |
| F | 1 | 2.056 | 28.467 | 47.005 | 81.914 | 134 | 15.91 | 4.21 |
| F | 1 | 2.054 | 29.211 | 47.498 | 82.187 | 143 | 16.87 | 4.48 |
| F | 1 | 1.832 | 30.800 | 50.384 | 84.027 | 204 | 22.45 | 6.26 |
| F | 1 | 1.970 | 29.442 | 47.539 | 82.215 | 144 | 16.95 | 4.51 |
| F | 1 | 2.057 | 31.317 | 48.382 | 82.637 | 156 | 18.58 | 4.91 |
| Zr | 1 | 1.975 | 24.419 | 45.252 | 80.962 | 502 | 2.72 | 0.71 |
| Zr | 1 | 2.045 | 24.488 | 45.079 | 80.853 | 485 | 2.64 | 0.69 |
| In | 1 | 2.032 | 17.440 | 42.200 | 79.326 | 326 | 1.14 | 0.30 |
| In | 1 | 2.034 | 17.593 | 42.244 | 79.348 | 330 | 1.16 | 0.30 |
| In | 1 | 2.033 | 18.171 | 42.592 | 79.541 | 367 | 1.27 | 0.33 |
| In | 1 | 2.033 | 18.088 | 42.530 | 79.507 | 360 | 1.25 | 0.33 |
| In | 1 | 2.057 | 16.492 | 41.985 | 79.216 | 306 | 1.07 | 0.28 |
| In | 1 | 2.043 | 18.206 | 42.566 | 79.526 | 364 | 1.27 | 0.33 |
| Ta | 1 | 1.827 | 17.376 | 43.734 | 80.259 | 802 | 1.05 | 0.29 |
| Ta | 1 | 1.833 | 17.458 | 43.706 | 80.240 | 796 | 1.05 | 0.29 |
| Ta | 1 | 1.851 | 18.199 | 43.779 | 80.250 | 796 | 1.06 | 0.29 |
| Ta | 1 | 1.831 | 17.352 | 43.661 | 80.217 | 790 | 1.04 | 0.28 |

### Limits

As a test, six supercells were drawn from the harmonic phonons' own distribution of displacements, with zero-point motion. This is the rms force that the harmonic constants miss in them, as a share of the whole, at the first of 100, 300 and 600 K where it passes 40%. The test's supercell is smaller than the phonons', and has harmonic constants of its own. A large share need not shift an element's mean frequency much.

| T (K) | All atoms of F1 | F | Zr | In | Ta |
| --- | --- | --- | --- | --- | --- |
| 300 | 64% | 64% | 29% | 80% | 39% |

The motion is harmonic, so the peaks are symmetric. These values have no error bar of their own. With the force constants interpolated between the supercell's own wave vectors, F1 has imaginary modes down to 0.57i THz, which are left out of any sum that meets them. At q = (−1/9, −1/9, 1/9) in the conventional cell's reciprocal axes, interpolation gives 0.57i THz, and a supercell that holds that wave vector gives 0.36 THz. So that mode is an artefact of the interpolation. False softness tends to overstate the atoms' thermal motion, and makes other values that hang on the lowest modes less sure. In F1 64% of the rms force at 300 K isn't harmonic, so its values at that temperature and above are rough. No separate long-range electric term is added to the phonons, so the splitting of longitudinal from transverse optical modes is missing at Γ and rough near it. Neutrons are strongly absorbed by natural In, and that absorption is left out.

## Optical properties of ZrTa2In3F23 in polymorph F1

Values are for ordering F1-1 (P1) alone. It stands for 100% of this polymorph's weight at 300 K, which includes any orderings that have no DFT of their own.

#### Set-up

The cell has 58 atoms, and these vectors in Å, which fix the axes x, y and z and all fractional coordinates: a₁ = (5.2891, -0.0243, -0.0149); a₂ = (-0.7490, 9.7314, 0.0057); a₃ = (-2.4482, -3.2889, 15.9044). The ground state is that of r²SCAN+rVV10 in VASP, at 600 eV on a 3×2×1 mesh, with 476 valence electrons.

```
       N       E                     dE             d eps       ncg     rms          rms(c)
DAV:   1    -0.706298826644E+03   -0.70630E+03   -0.20792E+01  4408   0.324E+01    0.788E+01
DAV:   2    -0.705491356734E+03    0.80747E+00   -0.22680E+00  4640   0.130E+01    0.551E+01
DAV:   3    -0.705584145137E+03   -0.92788E-01   -0.20959E+00  4560   0.101E+01    0.147E+01
DAV:   4    -0.705390675148E+03    0.19347E+00   -0.54324E-01  4528   0.799E+00    0.254E+00
DAV:   5    -0.705401988332E+03   -0.11313E-01   -0.14964E-01  4672   0.247E+00    0.599E-01
DAV:   6    -0.705402728566E+03   -0.74023E-03   -0.16118E-02  4520   0.141E+00    0.362E-01
DAV:   7    -0.705402900618E+03   -0.17205E-03   -0.40423E-03  4648   0.446E-01    0.210E-01
DAV:   8    -0.705402931712E+03   -0.31094E-04   -0.13983E-03  4344   0.392E-01    0.137E-01
DAV:   9    -0.705403003107E+03   -0.71395E-04   -0.58713E-04  4192   0.176E-01    0.893E-02
DAV:  10    -0.705402960891E+03    0.42216E-04   -0.12594E-04  2776   0.142E-01    0.241E-02
DAV:  11    -0.705402958638E+03    0.22538E-05   -0.56517E-05  2336   0.651E-02
   1 F= -.70540296E+03 E0= -.70540296E+03  d E =-.231427E-63
```

Its density was then held while many empty bands were found on other meshes. ε₂ is the sum of the squared dipoles of all the vertical transitions at each energy, broadened by Gaussians of 0.1 eV, since tetrahedra need too much memory in so large a cell. This treats electrons and holes as independent, so it has no excitons, no local fields and no transitions that need a phonon. These are the optical run's main settings.

```
ENCUT = 600
NBANDS = 471
ISMEAR = 0
SIGMA = 0.1
METAGGA = R2SCAN
LUSE_VDW = True
BPARAM = 11.95
CPARAM = 0.0093
ICHARG = 11
LOPTICS = True
OMEGAMAX = 120
NEDOS = 12001
CSHIFT = 1e-06
```

#### Convergence

On the 3×2×1 mesh VASP's real part begins with the static tensor:

```
  frequency dependent      REAL DIELECTRIC FUNCTION (independent particle, no local field effects) density-density
     E(ev)        X           Y           Z
    0.000000    2.287106    2.288873    2.258238
```

On the 4×3×2 mesh VASP's real part begins with the static tensor:

```
  frequency dependent      REAL DIELECTRIC FUNCTION (independent particle, no local field effects) density-density
     E(ev)        X           Y           Z
    0.000000    2.286563    2.288767    2.258151
```

| Mesh | Distinct points | Bands | Complete to (eV) | Least direct gap (eV) | ε₁(0) along x | Along y | Along z | Mean |
| --- | --- | --- | --- | --- | --- | --- | --- | --- |
| 3×2×1 | 4 | 480 | 29.45 | 5.588 | 2.287 | 2.289 | 2.258 | 2.278 |
| 4×3×2 | 14 | 480 | 29.51 | 5.588 | 2.287 | 2.289 | 2.258 | 2.278 |

A run is complete up to its top band's lowest level, measured from the valence top. VASP rounds the number of bands up to suit its processors, so two meshes can have unlike numbers. The finer mesh is the one used from here on. As a check, the static limit was also summed directly from the dipoles at the mesh's points, as ε = 1 + (8π e²/V) Σ w r²/ΔE, where r² is the squared dipole as a mean over x, y and z, with e² = 14.400 eV Å, V = 818.02 Å³ and w each point's weight with its spins. That gives 2.278, against 2.278 from VASP. Up to 27 eV, where both runs are complete, this sum is 2.180 on the coarser mesh and 2.180 on the finer. The table shows how this sum and the oscillator strengths build up with the transitions' energy.

| Up to (eV) | ε₁(0) so far | Electrons' worth of strength |
| --- | --- | --- |
| 6 | 1.000 | 0.01 |
| 7 | 1.033 | 0.87 |
| 8 | 1.208 | 6.86 |
| 9 | 1.377 | 13.98 |
| 10 | 1.463 | 18.57 |
| 11 | 1.560 | 24.94 |
| 12 | 1.660 | 32.79 |
| 13 | 1.756 | 41.73 |
| 14 | 1.818 | 48.29 |
| 16 | 1.890 | 57.95 |
| 18 | 1.955 | 69.02 |
| 20 | 2.015 | 81.88 |
| 22 | 2.072 | 96.87 |
| 24 | 2.123 | 112.86 |
| 26 | 2.164 | 127.79 |
| 28 | 2.197 | 142.33 |
| 30 | 2.221 | 153.93 |
| all | 2.278 | 202.54 |

A complete set of bands would give about the cell's 476 electrons, so 273 are missing, all in transitions above 29.51 eV. One electron's strength at the energy ΔE adds (4π e² ħ²/mV)/ΔE² = 1.69 eV²/ΔE² to the static permittivity. So the permittivity here is too low, by at most 273 × 1.69/29.51² = 0.53, and by less as far as those transitions lie higher.

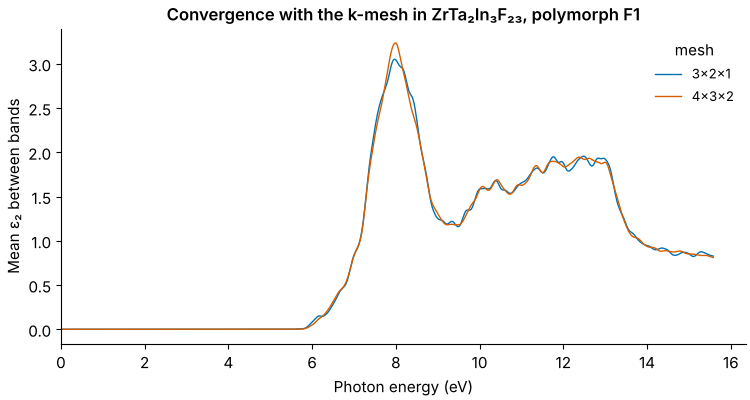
The mean ε₂ of transitions between bands on each k-mesh, as calculated, with no shift and no further smoothing.

#### The gap

The band edges were sought on the finer mesh and in a further run at the held density, at Γ and at the band edges' own points. These are VASP's levels in eV round the gap, where the edges and the least direct gap lie.

```
 k-point     2 :      -0.4000    0.3333    0.5000
  band No.  band energies     occupation
    237      -1.5648      2.00000
    238      -1.4849      2.00000
    239       4.4533      0.00000
    240       4.6117      0.00000
 k-point     1 :       0.0000    0.0000    0.0000
  band No.  band energies     occupation
    237      -1.5884      2.00000
    238      -1.4967      2.00000
    239       4.0916      0.00000
    240       4.5075      0.00000
```

So r²SCAN+rVV10 has the valence top at (-0.4, 0.333, 0.5) and the conduction bottom at Γ, and its gap is 4.0916 − (-1.4849) = 5.576 eV. The least direct gap is 5.588 eV, at Γ.

A semilocal functional tends to make gaps too narrow, so the levels were calculated again in the hybrid HSE06. A gap needs fewer k-points than a spectrum does. It was run at 500 eV on a 3×2×1 mesh, with the band edges' own points added at no weight where the mesh lacks them. r²SCAN was run first with the same settings and no rVV10, to give the starting orbitals and a gap to compare with.

```
 k-point     5 :      -0.4000    0.3333    0.5000
  band No.  band energies     occupation
    237      -1.5569      2.00000
    238      -1.4769      2.00000
    239       4.4592      0.00000
    240       4.6164      0.00000
 k-point     1 :       0.0000    0.0000    0.0000
  band No.  band energies     occupation
    237      -1.5824      2.00000
    238      -1.4889      2.00000
    239       4.1360      0.00000
    240       4.5137      0.00000
```

Its gap is 4.1360 − (-1.4769) = 5.613 eV, and its least direct gap among these few points 5.625 eV. The hybrid then took these settings and cycles.

```
ENCUT = 500
NBANDS = 272
GGA = PE
LHFCALC = True
HFSCREEN = 0.20787
PRECFOCK = Fast
```

```
       N       E                     dE             d eps       ncg     rms          rms(c)
DAV:   1    -0.436701629517E+03   -0.43670E+03   -0.88691E+00  5248   0.130E+01    0.141E+02
DAV:   2    -0.436796395202E+03   -0.94766E-01   -0.86213E-01  5440   0.569E+00    0.152E+02
DAV:   3    -0.436785889731E+03    0.10505E-01   -0.15526E-01  5344   0.264E+00    0.149E+02
DAV:   4    -0.436785541353E+03    0.34838E-03   -0.47957E-02  4768   0.130E+00    0.129E+02
DAV:   5    -0.436788534553E+03   -0.29932E-02   -0.19418E-02  4096   0.853E-01    0.109E+02
DAV:   6    -0.436790972460E+03   -0.24379E-02   -0.82377E-03  2944   0.675E-01    0.882E+01
DAV:   7    -0.436793414061E+03   -0.24416E-02   -0.57395E-03  2320   0.579E-01    0.697E+01
DAV:   8    -0.436794731358E+03   -0.13173E-02   -0.34864E-03  2080   0.605E-01    0.540E+01
DAV:   9    -0.436795700223E+03   -0.96887E-03   -0.30595E-03  2032   0.559E-01    0.426E+01
DAV:  10    -0.436796447999E+03   -0.74778E-03   -0.23735E-03  1984   0.588E-01    0.334E+01
DAV:  11    -0.436797029774E+03   -0.58177E-03   -0.21119E-03  1840   0.532E-01    0.267E+01
DAV:  12    -0.436797538496E+03   -0.50872E-03   -0.19499E-03  1888   0.552E-01
   1 F= -.43679754E+03 E0= -.43679754E+03  d E =-.265022E-13
```

These are its levels at every point that was run.

```
 k-point     1 :       0.0000    0.0000    0.0000
  band No.  band energies     occupation
    237      -2.6526      2.00000
    238      -2.6010      2.00000
    239       4.4996      0.00000
    240       4.9453      0.00000
 k-point     2 :       0.3333    0.0000    0.0000
  band No.  band energies     occupation
    237      -2.6388      2.00000
    238      -2.5933      2.00000
    239       4.8667      0.00000
    240       5.0201      0.00000
 k-point     3 :       0.0000    0.5000    0.0000
  band No.  band energies     occupation
    237      -2.6501      2.00000
    238      -2.5977      2.00000
    239       4.8487      0.00000
    240       4.9578      0.00000
 k-point     4 :       0.3333    0.5000    0.0000
  band No.  band energies     occupation
    237      -2.6366      2.00000
    238      -2.5857      2.00000
    239       4.8751      0.00000
    240       5.0388      0.00000
 k-point     5 :      -0.4000    0.3333    0.5000
  band No.  band energies     occupation
    237      -2.6244      2.00000
    238      -2.5849      2.00000
    239       4.8822      0.00000
    240       5.0473      0.00000
```

The valence top lies at (-0.4, 0.333, 0.5) and the conduction bottom at Γ, so the gap is 4.4996 − (-2.5849) = 7.085 eV. Among these points the least direct gap is 7.101 eV, at Γ. At the same settings the hybrid thus changes the gap by +1.472 eV. Those settings, with no rVV10, a lower cutoff and fewer points, take the gap from r²SCAN+rVV10's 5.576 to 5.613 eV, which no error bar here covers. Against the gap of the spectrum's own bands, HSE06's lies 7.0845 − 5.5765 = 1.5080 eV higher. Moving all their empty levels up by that puts their least direct gap at 5.588 + 1.508 = 7.10 eV.

For an error bar both were run again on a 2×1×1 mesh. First r²SCAN, then HSE06:

```
 k-point     3 :      -0.4000    0.3333    0.5000
  band No.  band energies     occupation
    237      -1.5575      2.00000
    238      -1.4774      2.00000
    239       4.4598      0.00000
    240       4.6169      0.00000
 k-point     1 :       0.0000    0.0000    0.0000
  band No.  band energies     occupation
    237      -1.5822      2.00000
    238      -1.4895      2.00000
    239       4.1366      0.00000
    240       4.5142      0.00000
```

```
 k-point     3 :      -0.4000    0.3333    0.5000
  band No.  band energies     occupation
    237      -2.6235      2.00000
    238      -2.5840      2.00000
    239       4.8831      0.00000
    240       5.0481      0.00000
 k-point     1 :       0.0000    0.0000    0.0000
  band No.  band energies     occupation
    237      -2.6541      2.00000
    238      -2.6025      2.00000
    239       4.5044      0.00000
    240       4.9477      0.00000
```

Here the gaps are 4.1366 − (-1.4774) = 5.614 eV and 4.5044 − (-2.5840) = 7.088 eV, so the hybrid's change is +1.474 eV. HSE06's gaps on the two meshes differ by |7.0845 − 7.0884| = 0.0039 eV.

Heavy atoms' orbitals make up part of the band edges, so r²SCAN was also run with spinors and spin–orbit coupling, self-consistently on a 3×2×1 mesh with the band edges' own points added. Without the coupling it gave edges that are already printed above. These are the edges with it, where each level holds one electron.

```
 k-point     5 :       0.3333    0.5000    0.0000
  band No.  band energies     occupation
    473      -1.5703      1.00000
    474      -1.5684      1.00000
    475      -1.4805      1.00000
    476      -1.4790      1.00000
    477       4.3014      0.00000
    478       4.3597      0.00000
    479       4.4633      0.00000
    480       4.4807      0.00000
 k-point     1 :       0.0000    0.0000    0.0000
  band No.  band energies     occupation
    473      -1.5837      1.00000
    474      -1.5836      1.00000
    475      -1.4913      1.00000
    476      -1.4913      1.00000
    477       4.1232      0.00000
    478       4.1232      0.00000
    479       4.3847      0.00000
    480       4.3848      0.00000
```

The gap goes from 4.1360 − (-1.4769) = 5.613 eV to 4.1232 − (-1.4790) = 5.602 eV, a change of -0.011 eV. Added to HSE06's gap, that gives 7.07 eV. The spectrum below leaves the coupling out.

#### Which transitions are allowed

A transition's oscillator strength along an axis is f = ΔE |r|² / (ħ²/2m), with r the dipole between its two states, read from VASP's file WAVEDER. It is added up over degenerate levels, for one spin. ħ²/2m is 3.810 eV Å². Here and below, physical constants are CODATA's. V1 is the highest filled band and C1 the lowest empty one. Here a transition counts as allowed if f reaches 0.05 along some axis, as forbidden if it stays under 0.001, and as weak in between. These are the lowest at the points of the further run, among those from at most the 11 highest filled bands to at most the 7 lowest empty ones, with r²SCAN+rVV10's own energies.

At Γ:

| ΔE (eV) | From | To | r² along x, y, z (Å²) | f along x | f along y | f along z | Kind |
| --- | --- | --- | --- | --- | --- | --- | --- |
| 5.588 | V1 (F p 99%) | C1 (In s 63%, F p 15% and F s 11%) | 0.0002, 0.0014, 0.0000 | 0.0003 | 0.0021 | 0.0000 | weak |
| 5.680 | V2 (F p 99%) | C1 (In s 63%, F p 15% and F s 11%) | 0.0002, 0.0028, 0.0007 | 0.0003 | 0.0043 | 0.0010 | weak |
| 5.690 | V3 (F p 98%) | C1 (In s 63%, F p 15% and F s 11%) | 0.0001, 0.0000, 0.0008 | 0.0001 | 0.0001 | 0.0011 | weak |
| 5.728 | V4 (F p 99%) | C1 (In s 63%, F p 15% and F s 11%) | 0.0004, 0.0000, 0.0006 | 0.0006 | 0.0000 | 0.0009 | forbidden |
| 5.772 | V5 (F p 98%) | C1 (In s 63%, F p 15% and F s 11%) | 0.0007, 0.0006, 0.0020 | 0.0011 | 0.0009 | 0.0030 | weak |
| 5.873 | V6 (F p 99%) | C1 (In s 63%, F p 15% and F s 11%) | 0.0001, 0.0000, 0.0049 | 0.0001 | 0.0000 | 0.0076 | weak |
| 5.916 | V7 (F p 97%) | C1 (In s 63%, F p 15% and F s 11%) | 0.0009, 0.0061, 0.0228 | 0.0015 | 0.0095 | 0.0354 | weak |
| 5.959 | V8 (F p 98%) | C1 (In s 63%, F p 15% and F s 11%) | 0.0009, 0.0000, 0.0106 | 0.0014 | 0.0000 | 0.0165 | weak |
| 5.975 | V9 (F p 96%) | C1 (In s 63%, F p 15% and F s 11%) | 0.0055, 0.0006, 0.0071 | 0.0086 | 0.0010 | 0.0112 | weak |
| 6.004 | V1 (F p 99%) | C2 (Ta d 73% and F p 19%) | 0.0007, 0.0010, 0.0002 | 0.0011 | 0.0016 | 0.0004 | weak |
| 6.004 | V10 (F p 98%) | C1 (In s 63%, F p 15% and F s 11%) | 0.0000, 0.0050, 0.0106 | 0.0000 | 0.0078 | 0.0167 | weak |
| 6.022 | V11 (F p 98%) | C1 (In s 63%, F p 15% and F s 11%) | 0.0033, 0.0023, 0.0069 | 0.0052 | 0.0037 | 0.0109 | weak |

At (-0.4, 0.333, 0.5):

| ΔE (eV) | From | To | r² along x, y, z (Å²) | f along x | f along y | f along z | Kind |
| --- | --- | --- | --- | --- | --- | --- | --- |
| 5.938 | V1 (F p 99%) | C1 (Ta d 70% and F p 19%) | 0.0000, 0.0000, 0.0001 | 0.0000 | 0.0000 | 0.0002 | forbidden |
| 6.018 | V2 (F p 98%) | C1 (Ta d 70% and F p 19%) | 0.0000, 0.0000, 0.0002 | 0.0000 | 0.0000 | 0.0003 | forbidden |
| 6.030 | V3 (F p 99%) | C1 (Ta d 70% and F p 19%) | 0.0003, 0.0004, 0.0000 | 0.0005 | 0.0007 | 0.0001 | forbidden |
| 6.081 | V4 (F p 99%) | C1 (Ta d 70% and F p 19%) | 0.0005, 0.0008, 0.0009 | 0.0008 | 0.0013 | 0.0015 | weak |
| 6.097 | V1 (F p 99%) | C2 (Ta d 74% and F p 19%) | 0.0000, 0.0000, 0.0000 | 0.0000 | 0.0000 | 0.0000 | forbidden |
| 6.122 | V5 (F p 97%) | C1 (Ta d 70% and F p 19%) | 0.0000, 0.0000, 0.0002 | 0.0000 | 0.0000 | 0.0003 | forbidden |
| 6.150 | V1 (F p 99%) | C3 (Ta d 74% and F p 20%) | 0.0002, 0.0005, 0.0004 | 0.0004 | 0.0007 | 0.0006 | forbidden |
| 6.153 | V1 (F p 99%) | C4 (Ta d 69% and F p 18%) | 0.0006, 0.0008, 0.0010 | 0.0010 | 0.0013 | 0.0015 | weak |
| 6.161 | V6 (F p 98%) | C1 (Ta d 70% and F p 19%) | 0.0000, 0.0000, 0.0000 | 0.0001 | 0.0001 | 0.0001 | forbidden |
| 6.176 | V2 (F p 98%) | C2 (Ta d 74% and F p 19%) | 0.0000, 0.0000, 0.0001 | 0.0000 | 0.0000 | 0.0002 | forbidden |
| 6.189 | V3 (F p 99%) | C2 (Ta d 74% and F p 19%) | 0.0004, 0.0003, 0.0001 | 0.0007 | 0.0005 | 0.0002 | forbidden |
| 6.230 | V2 (F p 98%) | C3 (Ta d 74% and F p 20%) | 0.0000, 0.0000, 0.0001 | 0.0000 | 0.0000 | 0.0001 | forbidden |

The lowest transition, at Γ, goes from F p 99% to In s 63%, F p 15% and F s 11%. It is weak, with f = 0.002 along y. None of the transitions listed is allowed.

#### The spectrum

These are rows of VASP's imaginary part, every 0.1 eV and then every 0.5, on the 4×3×2 mesh, from just under the gap, before any shift.

```
  frequency dependent IMAGINARY DIELECTRIC FUNCTION (independent particle, no local field effects) density-density
     E(ev)      X         Y         Z
    5.300000    0.000000    0.000000    0.000000
    5.400000    0.000002    0.000023    0.000001
    5.500000    0.000045    0.000438    0.000035
    5.600000    0.000252    0.001822    0.000502
    5.700000    0.000837    0.002666    0.002385
    5.800000    0.002015    0.003957    0.009441
    5.900000    0.012547    0.016031    0.032605
    6.000000    0.039679    0.046599    0.060315
    6.100000    0.064379    0.116585    0.092161
    6.200000    0.110617    0.159776    0.122409
    6.300000    0.165121    0.184602    0.169201
    6.400000    0.213099    0.238768    0.250499
    6.500000    0.278138    0.341378    0.311290
    6.600000    0.376669    0.418872    0.388136
    6.700000    0.405681    0.485409    0.477836
    6.800000    0.474409    0.566354    0.524787
    6.900000    0.627193    0.673083    0.686323
    7.000000    0.775109    0.797917    0.922328
    7.100000    0.926325    0.923817    0.963047
    7.200000    1.220751    1.212128    0.965201
    7.300000    1.786323    1.738843    1.106713
    7.400000    2.268599    2.265329    1.158994
    7.500000    2.804301    2.531467    1.235952
    7.600000    3.027235    2.697742    1.529229
    7.700000    2.845649    2.978189    2.080086
    7.800000    2.876931    3.262749    2.585257
    7.900000    3.130846    3.277680    3.061921
    8.000000    3.304832    3.152853    3.241485
    8.100000    3.211237    2.911692    3.138013
    8.200000    2.800861    2.698622    3.106223
    8.300000    2.434351    2.593937    2.909143
    8.400000    2.236009    2.404847    2.695885
    8.500000    2.125835    2.168166    2.559572
    8.600000    1.986924    1.879205    2.282179
    8.700000    1.733338    1.716249    1.928705
    8.800000    1.449625    1.551150    1.599578
    8.900000    1.309066    1.394929    1.464403
    9.000000    1.306636    1.301015    1.325663
    9.100000    1.224762    1.212161    1.243526
    9.200000    1.129534    1.179867    1.235002
    9.300000    1.120831    1.251954    1.197602
    9.400000    1.112319    1.277683    1.153423
    9.500000    1.138228    1.199578    1.197759
    9.600000    1.184237    1.237143    1.248796
    9.700000    1.221884    1.408246    1.309125
    9.800000    1.298370    1.501067    1.403248
    9.900000    1.368043    1.558791    1.476356
   10.000000    1.461109    1.631389    1.641960
   10.100000    1.442292    1.665595    1.729535
   10.200000    1.479733    1.580834    1.658303
   10.300000    1.625514    1.622999    1.593574
   10.400000    1.684115    1.769686    1.614039
   10.500000    1.637998    1.542472    1.746869
   10.600000    1.604606    1.355179    1.754642
   10.700000    1.524210    1.381549    1.680681
   10.800000    1.627400    1.411932    1.635308
   10.900000    1.800571    1.444857    1.637803
   11.000000    1.800800    1.495823    1.593006
   11.100000    1.736742    1.601726    1.619568
   11.200000    1.762403    1.686671    1.715080
   11.300000    1.833436    1.793804    1.863146
   11.400000    1.849131    1.758869    1.884187
   11.500000    1.813736    1.651968    1.826553
   11.600000    1.889901    1.733901    1.888907
   11.700000    1.938578    1.846439    1.904070
   11.800000    1.899992    1.900243    1.896961
   11.900000    1.861418    1.901432    1.865399
   12.000000    1.874453    1.879042    1.758504
   12.100000    1.947421    1.857215    1.740167
   12.200000    1.976985    1.898160    1.779662
   12.300000    2.023203    1.965740    1.785044
   12.400000    2.095159    1.951634    1.783130
   12.500000    2.068515    1.920987    1.763503
   12.600000    1.997601    2.013716    1.767532
   12.700000    1.959186    2.001876    1.780540
   12.800000    1.897154    1.981252    1.806536
   12.900000    1.851513    1.949031    1.807741
   13.000000    1.807586    1.982239    1.871946
   13.100000    1.716503    1.865188    1.798235
   13.200000    1.624449    1.626093    1.621820
   13.300000    1.495896    1.454407    1.442001
   13.400000    1.343155    1.294943    1.263327
   13.500000    1.214531    1.138976    1.157582
   13.600000    1.104816    1.013604    1.103993
   13.700000    1.065471    0.983465    1.065367
   13.800000    1.079942    0.978141    1.009352
   13.900000    1.001876    0.946634    0.965508
   14.000000    0.946490    0.911370    0.948818
   14.100000    0.947640    0.896373    0.937144
   14.200000    0.957084    0.881874    0.908764
   14.300000    0.936799    0.833703    0.886426
   14.400000    0.934435    0.842891    0.879876
   14.500000    0.937725    0.865082    0.842110
   14.600000    0.935174    0.862385    0.826985
   14.700000    0.927397    0.868069    0.836904
   14.800000    0.927702    0.867527    0.850487
   14.900000    0.898223    0.856518    0.829343
   15.000000    0.870149    0.853859    0.832119
   15.100000    0.853227    0.851411    0.844575
   15.200000    0.843204    0.831674    0.849546
   15.300000    0.840736    0.835689    0.827964
   15.400000    0.837387    0.858388    0.807642
   15.500000    0.806496    0.863240    0.797401
   16.000000    0.773128    0.818758    0.774356
   16.500000    0.812806    0.844155    0.860736
   17.000000    0.841132    0.877155    0.861407
   17.500000    0.892157    0.924740    0.874423
   18.000000    0.866275    0.944059    0.892216
   18.500000    0.893240    0.893757    0.883870
   19.000000    0.850738    0.861841    0.920258
   19.500000    0.866990    0.874099    0.934725
   20.000000    0.880838    0.893849    0.949015
   20.500000    0.912787    0.926976    0.979009
   21.000000    0.919367    0.971734    0.931050
   21.500000    0.929353    0.974796    0.981303
   22.000000    0.982915    1.023183    0.956236
   22.500000    0.984972    0.977390    0.959109
   23.000000    0.897925    0.927781    0.925541
```

Every transition under 30 eV was moved up by the 1.508 eV that brings the gap to HSE06's, with its dipole kept, and ε₁ was found again. That takes the mean static permittivity from 2.28 to 2.14, with principal values from 2.12 to 2.16.

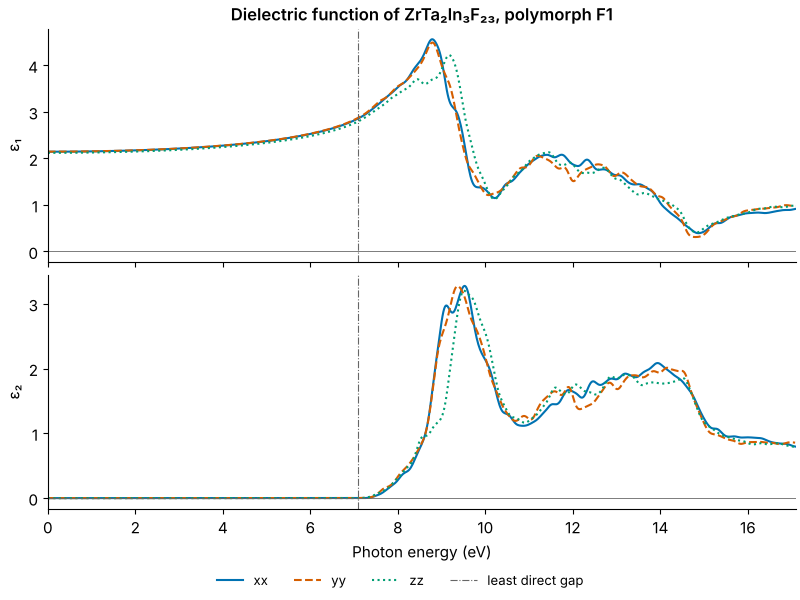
The real (top) and imaginary (bottom) diagonal parts of the dielectric tensor from independent transitions in r²SCAN+rVV10, moved up by 1.51 eV to HSE06's gap, smoothed by 0.05 eV.

The table gives the tensor that results, in the axes above, each value as a mean over 0.02 eV. The complex index is n + ik = √ε, the absorption coefficient is α = 4πk/λ, and the reflectance face on is |(√ε − 1)/(√ε + 1)|². In the table n, k and α are those of the mean of the tensor's diagonal, and R is the mean over its three principal polarisations.

| Energy (eV) | ε₁ xx | ε₁ yy | ε₁ zz | ε₁ xy | ε₁ xz | ε₁ yz | ε₂ xx | ε₂ yy | ε₂ zz | ε₂ xy | ε₂ xz | ε₂ yz | n | k | α (1/µm) | R (%) |
| --- | --- | --- | --- | --- | --- | --- | --- | --- | --- | --- | --- | --- | --- | --- | --- | --- |
| 0.0 | 2.14 | 2.15 | 2.12 | 0.01 | 0.00 | 0.01 | 0.00 | 0.00 | 0.00 | 0.00 | 0.00 | 0.00 | 1.462 | 0.000 | 0.00 | 3.5 |
| 0.5 | 2.15 | 2.15 | 2.12 | 0.01 | 0.00 | 0.01 | 0.00 | 0.00 | 0.00 | 0.00 | 0.00 | 0.00 | 1.462 | 0.000 | 0.00 | 3.5 |
| 1.0 | 2.15 | 2.15 | 2.13 | 0.01 | 0.00 | 0.01 | 0.00 | 0.00 | 0.00 | 0.00 | 0.00 | 0.00 | 1.464 | 0.000 | 0.00 | 3.5 |
| 1.5 | 2.16 | 2.16 | 2.13 | 0.01 | 0.00 | 0.01 | 0.00 | 0.00 | 0.00 | 0.00 | 0.00 | 0.00 | 1.467 | 0.000 | 0.00 | 3.6 |
| 2.0 | 2.17 | 2.17 | 2.15 | 0.01 | 0.00 | 0.01 | 0.00 | 0.00 | 0.00 | 0.00 | 0.00 | 0.00 | 1.471 | 0.000 | 0.00 | 3.6 |
| 2.5 | 2.19 | 2.19 | 2.16 | 0.01 | 0.00 | 0.01 | 0.00 | 0.00 | 0.00 | 0.00 | 0.00 | 0.00 | 1.477 | 0.000 | 0.00 | 3.7 |
| 3.0 | 2.21 | 2.21 | 2.18 | 0.01 | 0.00 | 0.01 | 0.00 | 0.00 | 0.00 | 0.00 | 0.00 | 0.00 | 1.485 | 0.000 | 0.00 | 3.8 |
| 3.5 | 2.24 | 2.24 | 2.21 | 0.01 | 0.00 | 0.01 | 0.00 | 0.00 | 0.00 | 0.00 | 0.00 | 0.00 | 1.494 | 0.000 | 0.00 | 3.9 |
| 4.0 | 2.27 | 2.28 | 2.24 | 0.01 | 0.00 | 0.01 | 0.00 | 0.00 | 0.00 | 0.00 | 0.00 | 0.00 | 1.505 | 0.000 | 0.00 | 4.1 |
| 4.5 | 2.32 | 2.32 | 2.28 | 0.01 | 0.00 | 0.01 | 0.00 | 0.00 | 0.00 | 0.00 | 0.00 | 0.00 | 1.519 | 0.000 | 0.00 | 4.2 |
| 5.0 | 2.37 | 2.37 | 2.33 | 0.02 | 0.00 | 0.01 | 0.00 | 0.00 | 0.00 | 0.00 | 0.00 | 0.00 | 1.536 | 0.000 | 0.00 | 4.5 |
| 5.5 | 2.44 | 2.44 | 2.40 | 0.02 | 0.00 | 0.01 | 0.00 | 0.00 | 0.00 | 0.00 | 0.00 | 0.00 | 1.558 | 0.000 | 0.00 | 4.8 |
| 6.0 | 2.53 | 2.53 | 2.48 | 0.02 | 0.00 | 0.01 | 0.00 | 0.00 | 0.00 | 0.00 | 0.00 | 0.00 | 1.585 | 0.000 | 0.00 | 5.1 |
| 6.1 | 2.55 | 2.55 | 2.50 | 0.02 | 0.00 | 0.01 | 0.00 | 0.00 | 0.00 | 0.00 | 0.00 | 0.00 | 1.591 | 0.000 | 0.00 | 5.2 |
| 6.2 | 2.57 | 2.57 | 2.52 | 0.02 | 0.00 | 0.01 | 0.00 | 0.00 | 0.00 | 0.00 | 0.00 | 0.00 | 1.598 | 0.000 | 0.00 | 5.3 |
| 6.3 | 2.59 | 2.60 | 2.54 | 0.02 | 0.00 | 0.01 | 0.00 | 0.00 | 0.00 | 0.00 | 0.00 | 0.00 | 1.605 | 0.000 | 0.00 | 5.4 |
| 6.4 | 2.62 | 2.62 | 2.57 | 0.02 | 0.00 | 0.01 | 0.00 | 0.00 | 0.00 | 0.00 | 0.00 | 0.00 | 1.613 | 0.000 | 0.00 | 5.5 |
| 6.5 | 2.64 | 2.65 | 2.59 | 0.02 | 0.00 | 0.01 | 0.00 | 0.00 | 0.00 | 0.00 | 0.00 | 0.00 | 1.621 | 0.000 | 0.00 | 5.6 |
| 6.6 | 2.67 | 2.68 | 2.62 | 0.02 | 0.00 | 0.01 | 0.00 | 0.00 | 0.00 | 0.00 | 0.00 | 0.00 | 1.630 | 0.000 | 0.00 | 5.7 |
| 6.7 | 2.70 | 2.71 | 2.65 | 0.02 | 0.00 | 0.01 | 0.00 | 0.00 | 0.00 | 0.00 | 0.00 | 0.00 | 1.639 | 0.000 | 0.00 | 5.9 |
| 6.8 | 2.74 | 2.75 | 2.68 | 0.02 | 0.00 | 0.01 | 0.00 | 0.00 | 0.00 | 0.00 | 0.00 | 0.00 | 1.650 | 0.000 | 0.00 | 6.0 |
| 6.9 | 2.77 | 2.79 | 2.71 | 0.02 | 0.00 | 0.01 | 0.00 | 0.00 | 0.00 | 0.00 | 0.00 | 0.00 | 1.661 | 0.000 | 0.00 | 6.2 |
| 7.0 | 2.81 | 2.83 | 2.75 | 0.03 | 0.00 | 0.01 | 0.00 | 0.00 | 0.00 | 0.00 | 0.00 | 0.00 | 1.673 | 0.000 | 0.00 | 6.3 |
| 7.1 | 2.86 | 2.88 | 2.80 | 0.03 | 0.00 | 0.01 | 0.00 | 0.00 | 0.00 | 0.00 | 0.00 | 0.00 | 1.687 | 0.000 | 0.02 | 6.5 |
| 7.2 | 2.91 | 2.93 | 2.85 | 0.03 | 0.00 | 0.01 | 0.00 | 0.00 | 0.00 | 0.00 | 0.00 | 0.00 | 1.702 | 0.001 | 0.04 | 6.7 |
| 7.3 | 2.97 | 2.99 | 2.91 | 0.03 | 0.01 | 0.01 | 0.00 | 0.00 | 0.01 | 0.00 | 0.00 | 0.00 | 1.720 | 0.001 | 0.10 | 7.0 |
| 7.4 | 3.05 | 3.07 | 2.98 | 0.03 | 0.01 | 0.01 | 0.01 | 0.02 | 0.03 | 0.01 | 0.00 | 0.00 | 1.741 | 0.005 | 0.41 | 7.3 |
| 7.5 | 3.12 | 3.16 | 3.04 | 0.02 | 0.01 | 0.00 | 0.04 | 0.04 | 0.06 | 0.02 | 0.01 | 0.00 | 1.763 | 0.013 | 1.00 | 7.6 |
| 7.6 | 3.20 | 3.25 | 3.10 | 0.01 | 0.01 | 0.00 | 0.06 | 0.11 | 0.09 | -0.01 | 0.01 | 0.00 | 1.784 | 0.024 | 1.87 | 7.9 |
| 7.7 | 3.29 | 3.28 | 3.17 | 0.05 | 0.02 | 0.00 | 0.11 | 0.16 | 0.12 | -0.01 | 0.02 | -0.01 | 1.802 | 0.036 | 2.79 | 8.2 |
| 7.8 | 3.36 | 3.36 | 3.26 | 0.02 | 0.00 | 0.00 | 0.16 | 0.18 | 0.16 | 0.02 | 0.04 | -0.02 | 1.824 | 0.046 | 3.63 | 8.5 |
| 7.9 | 3.44 | 3.46 | 3.33 | 0.02 | -0.02 | 0.01 | 0.21 | 0.23 | 0.24 | -0.03 | 0.03 | -0.02 | 1.848 | 0.062 | 4.94 | 8.9 |
| 8.0 | 3.54 | 3.56 | 3.38 | 0.05 | 0.00 | 0.01 | 0.27 | 0.34 | 0.31 | -0.02 | 0.01 | -0.01 | 1.870 | 0.082 | 6.63 | 9.3 |
| 8.1 | 3.60 | 3.60 | 3.46 | 0.04 | 0.01 | 0.00 | 0.37 | 0.41 | 0.38 | -0.01 | 0.07 | -0.02 | 1.888 | 0.103 | 8.44 | 9.6 |
| 8.2 | 3.67 | 3.68 | 3.49 | 0.06 | -0.06 | 0.02 | 0.40 | 0.48 | 0.47 | -0.03 | 0.08 | -0.05 | 1.904 | 0.118 | 9.85 | 9.9 |
| 8.3 | 3.82 | 3.78 | 3.57 | 0.08 | -0.10 | 0.06 | 0.46 | 0.56 | 0.52 | -0.03 | 0.03 | -0.04 | 1.935 | 0.133 | 11.18 | 10.3 |
| 8.4 | 3.97 | 3.88 | 3.70 | 0.11 | -0.08 | 0.04 | 0.62 | 0.66 | 0.67 | -0.02 | 0.00 | 0.00 | 1.970 | 0.165 | 14.03 | 10.9 |
| 8.5 | 4.07 | 4.00 | 3.69 | 0.15 | -0.12 | 0.04 | 0.77 | 0.79 | 0.91 | 0.02 | -0.02 | -0.04 | 1.991 | 0.206 | 17.74 | 11.4 |
| 8.6 | 4.23 | 4.16 | 3.57 | 0.14 | -0.11 | 0.08 | 0.91 | 0.92 | 0.97 | 0.08 | -0.11 | -0.04 | 2.010 | 0.232 | 20.24 | 11.8 |
| 8.7 | 4.48 | 4.40 | 3.64 | 0.12 | -0.01 | 0.11 | 1.19 | 1.18 | 0.96 | 0.12 | -0.14 | -0.03 | 2.060 | 0.269 | 23.76 | 12.6 |
| 8.8 | 4.60 | 4.53 | 3.71 | 0.06 | 0.04 | 0.16 | 1.74 | 1.69 | 1.10 | 0.14 | -0.10 | 0.02 | 2.100 | 0.359 | 32.00 | 13.7 |
| 8.9 | 4.44 | 4.33 | 3.73 | 0.04 | 0.06 | 0.16 | 2.23 | 2.23 | 1.16 | 0.10 | -0.10 | 0.11 | 2.090 | 0.449 | 40.47 | 14.2 |
| 9.0 | 4.17 | 3.99 | 3.89 | 0.04 | 0.12 | 0.08 | 2.75 | 2.51 | 1.22 | 0.11 | -0.08 | 0.18 | 2.071 | 0.522 | 47.64 | 14.8 |
| 9.1 | 3.53 | 3.76 | 4.17 | 0.03 | 0.15 | -0.01 | 3.03 | 2.68 | 1.49 | 0.14 | 0.01 | 0.14 | 2.042 | 0.588 | 54.25 | 15.2 |
| 9.2 | 3.14 | 3.56 | 4.24 | -0.04 | 0.10 | 0.01 | 2.87 | 2.96 | 2.04 | 0.12 | 0.10 | 0.09 | 2.018 | 0.650 | 60.58 | 15.6 |
| 9.3 | 3.08 | 3.14 | 4.05 | -0.02 | 0.04 | 0.03 | 2.87 | 3.25 | 2.55 | 0.04 | 0.10 | 0.14 | 1.988 | 0.727 | 68.52 | 16.1 |
| 9.4 | 2.88 | 2.61 | 3.67 | 0.05 | 0.03 | -0.07 | 3.11 | 3.28 | 3.03 | 0.08 | 0.10 | 0.22 | 1.928 | 0.814 | 77.56 | 16.6 |
| 9.5 | 2.45 | 2.20 | 3.05 | -0.01 | 0.00 | -0.19 | 3.30 | 3.17 | 3.24 | 0.14 | 0.11 | 0.10 | 1.830 | 0.884 | 85.09 | 16.8 |
| 9.6 | 1.86 | 1.86 | 2.60 | -0.07 | 0.01 | -0.15 | 3.23 | 2.93 | 3.14 | 0.06 | 0.14 | 0.01 | 1.710 | 0.906 | 88.15 | 16.3 |
| 9.7 | 1.46 | 1.74 | 2.25 | 0.03 | -0.10 | -0.12 | 2.83 | 2.71 | 3.11 | 0.01 | 0.24 | -0.05 | 1.616 | 0.892 | 87.74 | 15.5 |
| 9.8 | 1.37 | 1.56 | 1.86 | 0.06 | -0.30 | -0.05 | 2.45 | 2.61 | 2.93 | 0.13 | 0.15 | -0.04 | 1.533 | 0.869 | 86.28 | 14.6 |
| 9.9 | 1.38 | 1.38 | 1.66 | -0.04 | -0.34 | -0.09 | 2.25 | 2.42 | 2.71 | 0.17 | -0.05 | -0.03 | 1.473 | 0.834 | 83.71 | 13.6 |
| 10.0 | 1.34 | 1.23 | 1.45 | -0.06 | -0.24 | -0.04 | 2.14 | 2.19 | 2.57 | 0.12 | -0.20 | -0.11 | 1.413 | 0.812 | 82.34 | 12.8 |
| 10.1 | 1.23 | 1.21 | 1.21 | -0.09 | -0.12 | 0.03 | 2.00 | 1.90 | 2.31 | 0.15 | -0.23 | -0.09 | 1.345 | 0.770 | 78.82 | 11.7 |
| 10.2 | 1.13 | 1.25 | 1.10 | -0.18 | -0.03 | 0.06 | 1.76 | 1.73 | 1.96 | 0.10 | -0.22 | -0.05 | 1.288 | 0.705 | 72.87 | 10.2 |
| 10.3 | 1.18 | 1.27 | 1.19 | -0.18 | 0.02 | 0.07 | 1.47 | 1.57 | 1.62 | -0.01 | -0.17 | 0.00 | 1.262 | 0.616 | 64.28 | 8.2 |
| 10.4 | 1.37 | 1.35 | 1.32 | -0.11 | 0.03 | 0.05 | 1.31 | 1.40 | 1.48 | -0.07 | -0.16 | 0.04 | 1.283 | 0.545 | 57.42 | 6.8 |
| 10.5 | 1.48 | 1.45 | 1.41 | -0.05 | 0.07 | 0.00 | 1.31 | 1.30 | 1.33 | -0.06 | -0.12 | 0.05 | 1.304 | 0.504 | 53.64 | 6.2 |
| 10.6 | 1.50 | 1.55 | 1.56 | -0.02 | 0.03 | -0.02 | 1.24 | 1.22 | 1.25 | -0.05 | -0.08 | 0.03 | 1.325 | 0.466 | 50.08 | 5.8 |
| 10.7 | 1.60 | 1.70 | 1.65 | 0.00 | 0.04 | -0.01 | 1.13 | 1.18 | 1.24 | -0.03 | -0.13 | 0.01 | 1.356 | 0.437 | 47.36 | 5.6 |
| 10.8 | 1.71 | 1.81 | 1.71 | 0.01 | 0.10 | -0.01 | 1.12 | 1.24 | 1.20 | -0.03 | -0.12 | 0.02 | 1.388 | 0.427 | 46.74 | 5.7 |
| 10.9 | 1.81 | 1.80 | 1.83 | 0.03 | 0.12 | -0.03 | 1.11 | 1.28 | 1.15 | 0.00 | -0.07 | 0.02 | 1.409 | 0.419 | 46.32 | 5.8 |
| 11.0 | 1.89 | 1.83 | 1.94 | 0.02 | 0.10 | -0.03 | 1.14 | 1.21 | 1.20 | 0.01 | -0.02 | -0.02 | 1.435 | 0.411 | 45.86 | 5.9 |
| 11.1 | 1.96 | 2.01 | 2.01 | 0.02 | 0.05 | -0.01 | 1.17 | 1.23 | 1.25 | 0.03 | -0.02 | -0.02 | 1.470 | 0.413 | 46.48 | 6.2 |
| 11.2 | 2.02 | 2.07 | 2.07 | -0.01 | 0.04 | 0.01 | 1.22 | 1.39 | 1.30 | 0.04 | -0.06 | -0.03 | 1.498 | 0.435 | 49.43 | 6.8 |
| 11.3 | 2.06 | 2.03 | 2.11 | -0.02 | 0.08 | 0.02 | 1.30 | 1.50 | 1.40 | 0.02 | -0.08 | -0.01 | 1.510 | 0.463 | 52.97 | 7.3 |
| 11.4 | 2.09 | 1.98 | 2.13 | 0.00 | 0.12 | 0.01 | 1.36 | 1.56 | 1.47 | 0.03 | -0.06 | -0.01 | 1.516 | 0.482 | 55.75 | 7.6 |
| 11.5 | 2.05 | 1.94 | 2.13 | -0.03 | 0.13 | 0.04 | 1.46 | 1.63 | 1.63 | 0.05 | -0.04 | 0.01 | 1.519 | 0.517 | 60.24 | 8.1 |
| 11.6 | 2.01 | 1.83 | 1.96 | -0.06 | 0.16 | 0.00 | 1.44 | 1.66 | 1.73 | 0.00 | -0.02 | 0.06 | 1.492 | 0.540 | 63.47 | 8.2 |
| 11.7 | 2.08 | 1.76 | 1.86 | -0.01 | 0.18 | -0.05 | 1.47 | 1.59 | 1.66 | -0.04 | 0.06 | 0.02 | 1.477 | 0.532 | 63.12 | 8.0 |
| 11.8 | 2.08 | 1.84 | 1.85 | 0.04 | 0.11 | -0.05 | 1.61 | 1.61 | 1.60 | 0.00 | 0.12 | 0.00 | 1.487 | 0.540 | 64.64 | 8.2 |
| 11.9 | 1.95 | 1.69 | 1.92 | 0.03 | 0.03 | -0.06 | 1.68 | 1.76 | 1.61 | 0.05 | 0.09 | -0.04 | 1.475 | 0.571 | 68.88 | 8.6 |
| 12.0 | 1.87 | 1.47 | 1.89 | -0.01 | 0.04 | -0.03 | 1.64 | 1.57 | 1.74 | 0.05 | 0.01 | -0.09 | 1.439 | 0.574 | 69.76 | 8.3 |
| 12.1 | 1.83 | 1.59 | 1.75 | 0.00 | 0.11 | 0.02 | 1.61 | 1.37 | 1.76 | 0.03 | 0.02 | -0.13 | 1.424 | 0.554 | 67.99 | 7.9 |
| 12.2 | 1.87 | 1.71 | 1.68 | 0.02 | 0.13 | 0.12 | 1.53 | 1.38 | 1.69 | 0.05 | 0.08 | -0.09 | 1.428 | 0.536 | 66.24 | 7.7 |
| 12.3 | 1.99 | 1.77 | 1.69 | 0.01 | 0.10 | 0.12 | 1.61 | 1.41 | 1.64 | 0.07 | 0.16 | -0.01 | 1.451 | 0.535 | 66.70 | 7.8 |
| 12.4 | 1.94 | 1.80 | 1.68 | -0.01 | -0.01 | 0.10 | 1.79 | 1.44 | 1.64 | 0.10 | 0.19 | 0.01 | 1.456 | 0.558 | 70.17 | 8.2 |
| 12.5 | 1.78 | 1.86 | 1.70 | -0.05 | -0.08 | 0.10 | 1.80 | 1.49 | 1.59 | 0.11 | 0.10 | 0.03 | 1.447 | 0.562 | 71.20 | 8.2 |
| 12.6 | 1.75 | 1.88 | 1.77 | -0.10 | -0.04 | 0.10 | 1.74 | 1.59 | 1.62 | 0.10 | 0.04 | 0.05 | 1.456 | 0.567 | 72.35 | 8.4 |
| 12.7 | 1.77 | 1.85 | 1.81 | -0.12 | -0.03 | 0.07 | 1.76 | 1.68 | 1.71 | 0.06 | 0.03 | 0.08 | 1.468 | 0.584 | 75.23 | 8.7 |
| 12.8 | 1.75 | 1.77 | 1.76 | -0.12 | 0.02 | 0.06 | 1.83 | 1.79 | 1.85 | 0.02 | 0.02 | 0.07 | 1.464 | 0.622 | 80.72 | 9.3 |
| 12.9 | 1.66 | 1.62 | 1.60 | -0.10 | 0.02 | 0.05 | 1.85 | 1.77 | 1.89 | 0.01 | 0.09 | 0.10 | 1.429 | 0.643 | 84.02 | 9.5 |
| 13.0 | 1.64 | 1.63 | 1.55 | -0.11 | -0.02 | 0.03 | 1.82 | 1.66 | 1.83 | 0.01 | 0.08 | 0.08 | 1.414 | 0.626 | 82.53 | 9.1 |
| 13.1 | 1.64 | 1.71 | 1.54 | -0.11 | -0.02 | 0.05 | 1.88 | 1.73 | 1.88 | -0.01 | 0.07 | 0.09 | 1.429 | 0.640 | 85.03 | 9.4 |
| 13.2 | 1.54 | 1.67 | 1.44 | -0.12 | -0.02 | 0.03 | 1.93 | 1.84 | 1.91 | -0.01 | 0.07 | 0.15 | 1.413 | 0.670 | 89.60 | 9.9 |
| 13.3 | 1.46 | 1.57 | 1.36 | -0.15 | -0.03 | -0.04 | 1.90 | 1.89 | 1.90 | -0.06 | 0.08 | 0.16 | 1.389 | 0.683 | 92.01 | 10.0 |
| 13.4 | 1.43 | 1.49 | 1.26 | -0.11 | -0.06 | -0.10 | 1.86 | 1.90 | 1.87 | -0.14 | 0.08 | 0.11 | 1.366 | 0.687 | 93.27 | 10.0 |
| 13.5 | 1.45 | 1.41 | 1.21 | -0.02 | -0.09 | -0.10 | 1.87 | 1.89 | 1.77 | -0.16 | 0.07 | 0.06 | 1.351 | 0.682 | 93.27 | 9.9 |
| 13.6 | 1.42 | 1.39 | 1.27 | 0.03 | -0.09 | -0.09 | 1.94 | 1.86 | 1.74 | -0.10 | 0.02 | 0.02 | 1.351 | 0.683 | 94.08 | 9.9 |
| 13.7 | 1.36 | 1.39 | 1.24 | 0.02 | -0.07 | -0.07 | 1.97 | 1.89 | 1.78 | -0.06 | 0.02 | 0.01 | 1.347 | 0.697 | 96.83 | 10.1 |
| 13.8 | 1.31 | 1.32 | 1.20 | -0.01 | -0.08 | -0.04 | 2.02 | 1.96 | 1.79 | -0.06 | 0.01 | -0.02 | 1.339 | 0.718 | 100.36 | 10.5 |
| 13.9 | 1.20 | 1.21 | 1.15 | 0.01 | -0.06 | 0.01 | 2.09 | 1.95 | 1.78 | -0.09 | 0.00 | 0.01 | 1.315 | 0.739 | 104.11 | 10.9 |
| 14.0 | 1.03 | 1.18 | 1.11 | 0.04 | -0.08 | 0.01 | 2.07 | 1.92 | 1.76 | -0.09 | 0.01 | 0.06 | 1.290 | 0.745 | 105.67 | 11.0 |
| 14.1 | 0.93 | 1.13 | 1.08 | 0.08 | -0.08 | -0.04 | 2.01 | 2.01 | 1.77 | -0.09 | -0.02 | 0.09 | 1.274 | 0.757 | 108.25 | 11.3 |
| 14.2 | 0.85 | 0.97 | 1.04 | 0.14 | -0.07 | -0.08 | 1.96 | 2.01 | 1.77 | -0.05 | -0.02 | 0.08 | 1.244 | 0.770 | 110.79 | 11.6 |
| 14.3 | 0.78 | 0.89 | 0.98 | 0.12 | -0.08 | -0.12 | 1.90 | 1.98 | 1.80 | 0.06 | -0.03 | 0.06 | 1.220 | 0.777 | 112.55 | 11.9 |
| 14.4 | 0.71 | 0.79 | 0.92 | 0.04 | -0.09 | -0.14 | 1.86 | 1.95 | 1.81 | 0.08 | -0.06 | -0.01 | 1.193 | 0.785 | 114.64 | 12.1 |
| 14.5 | 0.62 | 0.68 | 0.80 | 0.01 | -0.06 | -0.12 | 1.81 | 1.98 | 1.87 | 0.07 | -0.10 | -0.05 | 1.164 | 0.810 | 119.04 | 12.8 |
| 14.6 | 0.54 | 0.42 | 0.58 | -0.05 | -0.03 | -0.07 | 1.72 | 1.89 | 1.81 | 0.03 | -0.12 | -0.10 | 1.093 | 0.825 | 122.12 | 13.6 |
| 14.7 | 0.48 | 0.32 | 0.45 | 0.00 | 0.04 | -0.01 | 1.64 | 1.64 | 1.63 | -0.04 | -0.12 | -0.07 | 1.026 | 0.798 | 118.90 | 13.4 |
| 14.8 | 0.40 | 0.31 | 0.41 | 0.05 | 0.07 | 0.00 | 1.51 | 1.47 | 1.46 | 0.01 | -0.04 | -0.04 | 0.973 | 0.759 | 113.88 | 12.9 |
| 14.9 | 0.39 | 0.32 | 0.42 | 0.02 | 0.03 | 0.00 | 1.35 | 1.31 | 1.28 | 0.06 | -0.02 | -0.02 | 0.933 | 0.703 | 106.19 | 11.8 |
| 15.0 | 0.42 | 0.36 | 0.51 | -0.03 | 0.02 | -0.01 | 1.22 | 1.15 | 1.16 | 0.03 | -0.03 | -0.01 | 0.917 | 0.642 | 97.66 | 10.3 |
| 15.1 | 0.49 | 0.46 | 0.57 | -0.01 | 0.03 | -0.03 | 1.11 | 1.02 | 1.11 | 0.00 | -0.03 | 0.00 | 0.922 | 0.587 | 89.80 | 8.7 |
| 15.2 | 0.59 | 0.57 | 0.60 | 0.00 | 0.05 | -0.04 | 1.07 | 0.99 | 1.07 | 0.02 | -0.01 | -0.03 | 0.944 | 0.551 | 84.92 | 7.5 |
| 15.3 | 0.61 | 0.62 | 0.63 | -0.02 | 0.03 | -0.01 | 1.08 | 0.98 | 1.01 | 0.01 | 0.01 | -0.04 | 0.954 | 0.537 | 83.21 | 7.1 |
| 15.4 | 0.61 | 0.65 | 0.68 | 0.00 | 0.02 | 0.00 | 1.01 | 0.95 | 0.97 | -0.01 | 0.00 | -0.02 | 0.953 | 0.512 | 79.89 | 6.5 |
| 15.5 | 0.68 | 0.69 | 0.72 | 0.01 | 0.02 | -0.01 | 0.95 | 0.91 | 0.95 | 0.00 | -0.01 | -0.01 | 0.966 | 0.486 | 76.32 | 5.8 |
| 15.6 | 0.74 | 0.74 | 0.75 | 0.01 | 0.03 | -0.02 | 0.95 | 0.90 | 0.93 | 0.02 | 0.00 | -0.02 | 0.982 | 0.472 | 74.56 | 5.4 |
| 15.7 | 0.76 | 0.76 | 0.76 | 0.00 | 0.03 | -0.01 | 0.96 | 0.88 | 0.91 | 0.02 | 0.02 | -0.02 | 0.988 | 0.464 | 73.83 | 5.2 |
| 15.8 | 0.78 | 0.79 | 0.80 | -0.01 | 0.00 | -0.01 | 0.94 | 0.84 | 0.89 | 0.01 | 0.02 | -0.02 | 0.995 | 0.445 | 71.32 | 4.8 |
| 15.9 | 0.81 | 0.87 | 0.81 | -0.01 | 0.00 | -0.02 | 0.93 | 0.84 | 0.88 | 0.01 | 0.00 | -0.02 | 1.012 | 0.438 | 70.63 | 4.5 |
| 16.0 | 0.82 | 0.88 | 0.83 | -0.01 | 0.01 | -0.01 | 0.94 | 0.87 | 0.85 | 0.01 | 0.01 | -0.03 | 1.017 | 0.435 | 70.49 | 4.5 |
| 16.1 | 0.83 | 0.90 | 0.87 | 0.00 | 0.00 | -0.01 | 0.94 | 0.86 | 0.83 | 0.00 | 0.01 | -0.03 | 1.024 | 0.427 | 69.73 | 4.3 |
| 16.2 | 0.84 | 0.91 | 0.91 | 0.01 | 0.00 | 0.01 | 0.93 | 0.87 | 0.83 | 0.02 | 0.00 | -0.03 | 1.033 | 0.424 | 69.62 | 4.2 |
| 16.3 | 0.83 | 0.92 | 0.92 | -0.02 | 0.01 | 0.01 | 0.93 | 0.87 | 0.85 | 0.03 | -0.01 | -0.03 | 1.035 | 0.427 | 70.49 | 4.3 |
| 16.4 | 0.82 | 0.92 | 0.92 | -0.03 | 0.01 | 0.01 | 0.90 | 0.86 | 0.83 | 0.00 | 0.00 | -0.02 | 1.032 | 0.418 | 69.56 | 4.1 |
| 16.5 | 0.84 | 0.94 | 0.96 | -0.01 | 0.01 | 0.01 | 0.87 | 0.85 | 0.83 | 0.00 | 0.01 | -0.02 | 1.038 | 0.410 | 68.56 | 3.9 |
| 16.6 | 0.86 | 0.94 | 0.96 | -0.01 | 0.01 | 0.00 | 0.85 | 0.85 | 0.84 | 0.01 | 0.01 | -0.03 | 1.043 | 0.407 | 68.54 | 3.9 |
| 16.7 | 0.87 | 0.96 | 0.96 | -0.02 | 0.00 | 0.02 | 0.85 | 0.83 | 0.85 | -0.01 | 0.01 | -0.03 | 1.045 | 0.403 | 68.24 | 3.8 |
| 16.8 | 0.89 | 0.99 | 0.95 | 0.00 | -0.01 | 0.02 | 0.84 | 0.83 | 0.83 | -0.01 | 0.01 | -0.02 | 1.049 | 0.397 | 67.66 | 3.7 |
| 16.9 | 0.89 | 1.00 | 0.97 | 0.00 | -0.01 | 0.03 | 0.84 | 0.86 | 0.81 | 0.00 | -0.01 | -0.02 | 1.053 | 0.397 | 67.94 | 3.7 |
| 17.0 | 0.89 | 0.98 | 0.98 | 0.00 | 0.01 | 0.04 | 0.81 | 0.86 | 0.80 | 0.00 | -0.01 | 0.00 | 1.051 | 0.392 | 67.53 | 3.6 |
| 17.5 | 0.96 | 1.04 | 1.06 | -0.02 | -0.01 | 0.01 | 0.78 | 0.82 | 0.78 | 0.01 | 0.01 | 0.01 | 1.076 | 0.367 | 65.14 | 3.2 |
| 18.0 | 1.05 | 1.09 | 1.12 | -0.03 | -0.01 | -0.01 | 0.81 | 0.84 | 0.86 | 0.00 | -0.01 | 0.00 | 1.110 | 0.378 | 68.88 | 3.4 |
| 18.5 | 1.08 | 1.10 | 1.08 | -0.01 | 0.00 | -0.01 | 0.84 | 0.88 | 0.86 | -0.02 | 0.00 | 0.01 | 1.112 | 0.387 | 72.60 | 3.5 |
| 19.0 | 1.03 | 1.05 | 1.08 | 0.01 | 0.00 | -0.01 | 0.89 | 0.93 | 0.87 | -0.01 | 0.03 | 0.00 | 1.103 | 0.407 | 78.29 | 3.8 |
| 19.5 | 1.03 | 1.03 | 1.09 | 0.02 | -0.02 | 0.01 | 0.87 | 0.94 | 0.89 | 0.00 | 0.00 | 0.01 | 1.103 | 0.409 | 80.80 | 3.9 |
| 20.0 | 1.01 | 0.99 | 1.04 | 0.02 | -0.02 | 0.00 | 0.89 | 0.89 | 0.88 | 0.01 | 0.00 | 0.03 | 1.087 | 0.409 | 82.96 | 3.9 |
| 20.5 | 0.98 | 1.00 | 1.03 | 0.00 | -0.03 | -0.03 | 0.85 | 0.86 | 0.92 | 0.01 | -0.03 | -0.01 | 1.081 | 0.406 | 84.46 | 3.8 |
| 21.0 | 0.98 | 0.99 | 1.01 | -0.01 | 0.01 | -0.01 | 0.87 | 0.88 | 0.94 | 0.00 | -0.03 | -0.02 | 1.079 | 0.415 | 88.36 | 4.0 |
| 21.5 | 0.97 | 1.01 | 0.96 | 0.00 | 0.00 | -0.02 | 0.88 | 0.89 | 0.95 | -0.01 | -0.02 | 0.00 | 1.076 | 0.422 | 91.98 | 4.1 |
| 22.0 | 0.98 | 0.97 | 0.96 | 0.00 | 0.01 | 0.02 | 0.91 | 0.93 | 0.98 | 0.00 | -0.03 | -0.02 | 1.077 | 0.436 | 97.17 | 4.4 |
| 22.5 | 0.95 | 0.92 | 0.91 | 0.01 | 0.03 | -0.02 | 0.92 | 0.97 | 0.93 | 0.01 | 0.00 | 0.00 | 1.060 | 0.444 | 101.24 | 4.5 |
| 23.0 | 0.93 | 0.90 | 0.88 | -0.03 | -0.01 | 0.00 | 0.93 | 0.97 | 0.98 | 0.00 | -0.01 | 0.01 | 1.055 | 0.456 | 106.31 | 4.8 |
| 23.5 | 0.84 | 0.81 | 0.83 | 0.01 | 0.02 | 0.00 | 0.98 | 1.02 | 0.96 | -0.01 | 0.01 | -0.03 | 1.028 | 0.480 | 114.43 | 5.3 |
| 24.0 | 0.76 | 0.72 | 0.77 | 0.00 | 0.01 | 0.01 | 0.98 | 0.98 | 0.96 | 0.04 | 0.00 | 0.00 | 0.995 | 0.489 | 118.94 | 5.7 |
| 24.5 | 0.70 | 0.71 | 0.72 | -0.01 | -0.01 | -0.02 | 0.90 | 0.93 | 0.93 | 0.00 | 0.02 | -0.01 | 0.967 | 0.474 | 117.76 | 5.5 |
| 25.0 | 0.69 | 0.63 | 0.68 | -0.02 | -0.02 | 0.02 | 0.88 | 0.90 | 0.91 | 0.00 | 0.02 | -0.02 | 0.944 | 0.475 | 120.24 | 5.7 |

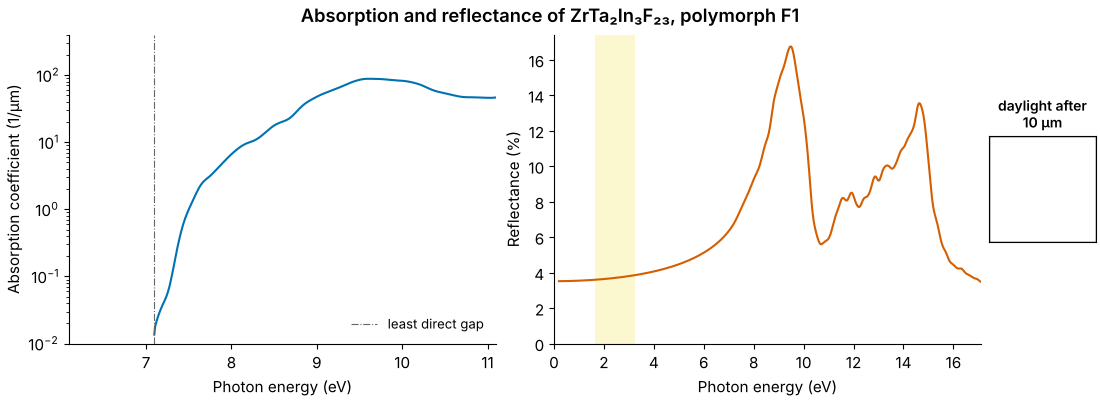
The absorption coefficient of the mean permittivity (left), and the reflectance face on as a mean over polarisations, smoothed by 0.05 eV (middle), moved up by 1.51 eV to HSE06's gap. Yellow marks the visible range. The square is the colour of daylight after 10 µm of the crystal, with no loss to reflection.

Daylight that has passed 10 µm of the crystal has the CIELAB coordinates L* 100, a* 0, b* 0, which is colourless. With no shift it has L* 100, a* 0, b* 0, which is colourless. Daylight and the eye are the CIE's standards, D65 and the observer of 1931.

These are the most prominent peaks of the mean ε₂ between bands below 17 eV, after smoothing by 0.1 eV. The shares are those of the transitions within 0.25 eV of each, by the shells on which they start and end.

| Energy (eV) | ε₂ | Largest shares |
| --- | --- | --- |
| 9.50 | 3.14 | F p → Ta d 49%, F p → F p 18% and F p → In s 15% |
| 13.94 | 1.93 | F p → Ta d 32%, F p → F p 22% and F p → In p 12% |

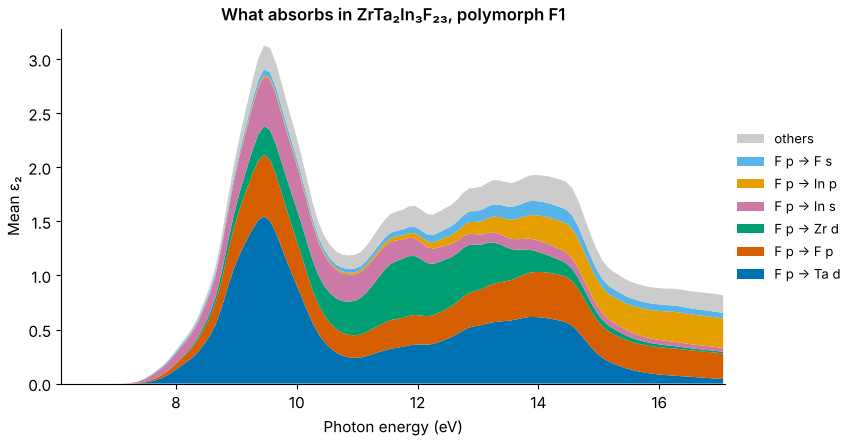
The mean ε₂, moved up by 1.51 eV to HSE06's gap, smoothed by 0.1 eV and split by the shells on which its transitions start and end. The shares are those at the coarser mesh's points, by the states' weights in the atoms' spheres.

#### Energy loss and films

A fast electron loses energy in proportion to −Im(1/ε), which peaks at a plasmon, where ε₁ passes through zero. A peak at which ε₁ stays far from zero comes from transitions between bands, and the main plasmon can lie above the range shown. Local fields, which are left out, move such peaks, and transitions above 30 eV count here only by their static part.

A free-standing film of thickness d passes the share |(1 − r²) e^(iδ) / (1 − r² e^(2iδ))|² of the light, with r = (√ε − 1)/(√ε + 1) and δ = 2π √ε d/λ. The table gives it in %, for the mean permittivity.

| Wavelength (nm) | 50 nm | 200 nm | 1000 nm |
| --- | --- | --- | --- |
| 193 | 94.4 | 83.7 | 88.1 |
| 248 | 85.5 | 83.7 | 85.3 |
| 355 | 86.2 | 89.3 | 86.4 |
| 405 | 87.9 | 86.0 | 88.9 |
| 486 | 90.3 | 94.0 | 99.0 |
| 589 | 92.7 | 100.0 | 100.0 |
| 656 | 93.9 | 98.4 | 86.5 |
| 1064 | 97.4 | 87.0 | 93.0 |
| 1550 | 98.7 | 88.5 | 98.2 |
| 2500 | 99.5 | 93.6 | 96.2 |

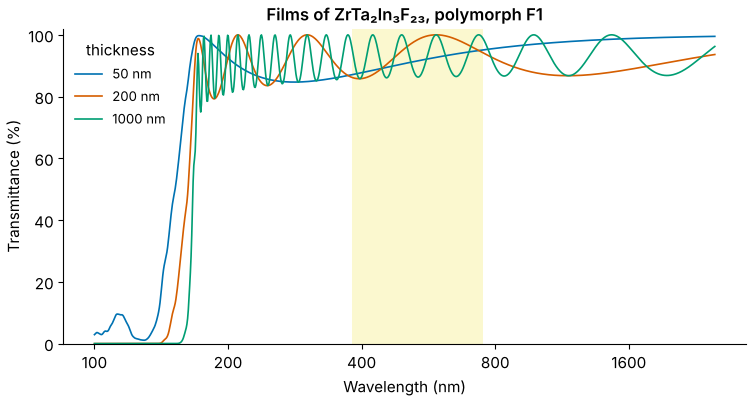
The transmittance of free-standing films of fine grains, with their interference fringes, moved up by 1.51 eV to HSE06's gap. Yellow marks the visible range.

#### Refractive index

Under the gap the principal indices are the roots of the tensor's eigenvalues, and the birefringence is the greatest less the least. The lattice's part, which lowers the index in the infrared, is left out.

| Wavelength (nm) | Least | Middle | Greatest | Mean | Birefringence |
| --- | --- | --- | --- | --- | --- |
| 193 | 1.603 | 1.614 | 1.627 | 1.615 | 0.024 |
| 248 | 1.528 | 1.535 | 1.546 | 1.536 | 0.018 |
| 355 | 1.486 | 1.493 | 1.501 | 1.494 | 0.015 |
| 405 | 1.479 | 1.485 | 1.493 | 1.486 | 0.015 |
| 486 | 1.471 | 1.477 | 1.485 | 1.478 | 0.014 |
| 589 | 1.466 | 1.472 | 1.480 | 1.472 | 0.014 |
| 656 | 1.464 | 1.470 | 1.477 | 1.470 | 0.014 |
| 1064 | 1.459 | 1.464 | 1.472 | 1.465 | 0.013 |
| 1550 | 1.457 | 1.462 | 1.470 | 1.463 | 0.013 |
| 2500 | 1.456 | 1.462 | 1.469 | 1.462 | 0.013 |
| 5000 | 1.456 | 1.461 | 1.469 | 1.462 | 0.013 |

The Abbe number is (n₅₈₉ − 1)/(n₄₈₆ − n₆₅₆) = 0.4724/0.00752 = 63. Infrared phonons and excitons, which are missing, would both lower it.

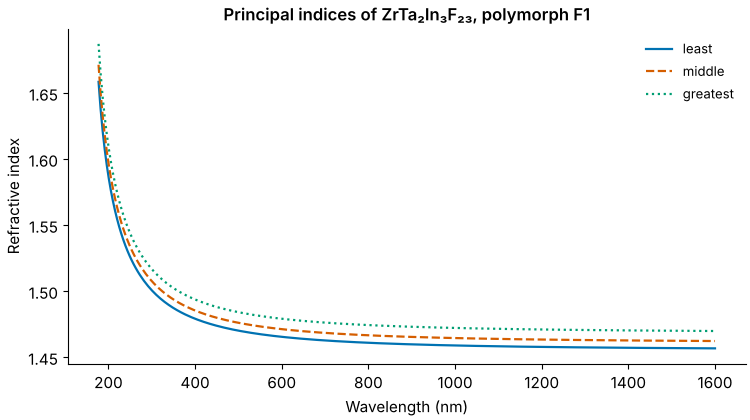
The three principal refractive indices where the crystal doesn't absorb by direct transitions, moved up by 1.51 eV to HSE06's gap. The lattice's part is left out.

Up to 5.32 eV the mean permittivity fits Sellmeier's form n² = 1.4107 + 0.7257 λ²/(λ² − 0.01448), with λ in µm, and misses by 9.7e-05 as a root mean square. From it come the group index, n − λ dn/dλ, and the dispersion of the group velocity, λ³/(2πc²) d²n/dλ². The lattice's part, which turns the dispersion negative in the infrared, is left out.

| Wavelength (nm) | Index | Group index | Dispersion (fs²/mm) |
| --- | --- | --- | --- |
| 248 | 1.536 | 1.726 | 343 |
| 355 | 1.494 | 1.565 | 156 |
| 405 | 1.485 | 1.537 | 125 |
| 486 | 1.478 | 1.512 | 95 |
| 589 | 1.472 | 1.495 | 74 |
| 656 | 1.470 | 1.488 | 65 |
| 1064 | 1.465 | 1.471 | 37 |
| 1550 | 1.463 | 1.466 | 25 |
| 2500 | 1.462 | 1.463 | 15 |

#### Excitons

The gap is indirect, so this is the exciton between the two band edges, and not the one that light makes directly. The band structure's run gave the edges' curvatures along x, y and z, as inverse masses in units of the free electron's: 0.021, 0.026, 0.005 for holes and 1.186, 1.365, 0.105 for electrons. Their means are 0.017 and 0.885, so the reduced mass is μ = 1/(0.017 + 0.885) = 1.108. With the electronic permittivity ε = 2.14, the hydrogen model binds an exciton by 13.606 eV × μ/ε² = 3303 meV, at a radius of 0.529 Å × ε/μ = 1.0 Å. That radius is under 8 Å, the least at which the model is trusted here, so the number only says that the exciton is tightly bound.

#### Error bars

Each value was found again from the coarser mesh's spectrum, and with the gap raised by its own error bar. Its error bar is the root of the sum of the two changes' squares. That covers the sampling of the Brillouin zone alone. The last column has each value with r²SCAN+rVV10's own gap, and so shows how much it hangs on the functional. Neither covers excitons, local fields or the lattice's motion.

|  | Finer mesh | Coarser mesh | Gap raised by its error bar | ± | With no shift |
| --- | --- | --- | --- | --- | --- |
| Mean electronic permittivity after the shift | 2.136 | 2.137 | 2.136 | 0.000 | 2.278 |
| Least principal permittivity | 2.118 | 2.119 | 2.118 | 0.000 | 2.257 |
| Greatest principal permittivity | 2.156 | 2.157 | 2.156 | 0.000 | 2.301 |
| Mean index at 589 nm | 1.4724 | 1.4725 | 1.4723 | 0.0002 | 1.5260 |
| Birefringence at 589 nm without local fields | 0.0137 | 0.0136 | 0.0137 | 0.0001 | 0.0163 |
| Abbe number | 62.8 | 62.8 | 62.8 | 0.1 | 44.2 |
| Energy at which absorption first reaches 1 per µm (eV) | 7.501 | 7.436 | 7.504 | 0.065 | 6.029 |
| Absorption 0.5 eV above the least direct gap (1/µm) | 1.83 | 2.69 | 1.83 | 0.86 | 1.45 |
| Absorption 1 eV above the least direct gap (1/µm) | 8.37 | 7.80 | 8.38 | 0.57 | 6.76 |
| Reflectance at 589 nm (%) | 3.65 | 3.65 | 3.65 | 0.00 | 4.34 |

The error bar of HSE06's gaps is the 0.0039 eV between its two meshes, and covers the mesh alone.

#### Limits

The shift rests on HSE06. Another hybrid can give another gap, which the error bars don't cover.

The exciton's radius is too small for the hydrogen model, so its binding is only a rough size.

Local fields differ between the axes, so they can change the birefringence by far more than its error bar here. A self-consistent response to a field includes them, and this spectrum doesn't.

Gaussians at a few k-points give the absorption just above the edge as separate bumps, and what they spill under the least direct gap is cut from ε₂ but kept in ε₁. So the onset and any thin film's efficiency are rough.



Further known sources of error: the limited number of empty bands.

## Carrier masses of ZrTa2In3F23 (F1)

The bands are VASP's, in r²SCAN, with a Hubbard U where the polymorph has one.

The values are those of state F1-1, which stands for the polymorph.

### The bands

The cell, in Å, is the one relaxed in r²SCAN+rVV10, with 58 atoms. Tensors below are in its Cartesian frame, directions in square brackets are the nearest short multiples of its vectors, within 8°, and k-points are fractions of its reciprocal vectors.

```
    5.2891    -0.0243    -0.0149
   -0.7490     9.7314     0.0057
   -2.4482    -3.2889    15.9044
```

The density was found in r²SCAN without spin–orbit coupling, in VASP, with plane waves to 500 eV on a 5×3×2 mesh. rVV10, which serves the forces, is left out.

VASP printed these iterations, with the energy, its change and the residuals:

```
       N       E                     dE             d eps       ncg     rms          rms(c)
DAV:   1    -0.722446847939E+03   -0.72245E+03   -0.13572E+01 17344   0.249E+01    0.755E+01
DAV:   2    -0.722139640430E+03    0.30721E+00   -0.11802E+00 18472   0.105E+01    0.462E+01
DAV:   3    -0.722166713193E+03   -0.27073E-01   -0.53418E-01 18584   0.551E+00    0.166E+00
DAV:   4    -0.722145769671E+03    0.20944E-01   -0.15287E-01 17576   0.408E+00    0.860E-01
DAV:   5    -0.722145617211E+03    0.15246E-03   -0.26081E-02 18640   0.108E+00    0.894E-01
DAV:   6    -0.722146190374E+03   -0.57316E-03   -0.62839E-03 17056   0.595E-01    0.117E+00
DAV:   7    -0.722145676147E+03    0.51423E-03   -0.28837E-03 14384   0.576E-01    0.119E-01
DAV:   8    -0.722145308480E+03    0.36767E-03   -0.27074E-04  7912   0.218E-01    0.961E-02
DAV:   9    -0.722145290791E+03    0.17689E-04   -0.14435E-04  7744   0.225E-01    0.257E-02
DAV:  10    -0.722145285754E+03    0.50371E-05   -0.89903E-05  7552   0.152E-01
   1 F= -.72214529E+03 E0= -.72214529E+03  d E =-.354008E-17
```

Transport needs the bands' slopes within a few kT of each edge, which a uniform mesh smooths over where a valley is narrow. So the levels were found on an 8×4×4 mesh. No band bends sharply enough near an edge to need a finer spacing there. The mesh has 68 distinct k-points. 42 valence and 13 conduction bands come within 1.2 eV of the edges, and BoltzTraP2 fitted each by a Fourier series that reaches 117 Å in real space. The density, the levels and the fit took 10381 s on 16 CPUs (AMD EPYC).

These are the levels in eV that VASP returned at those k-points, beginning with the nearest to either edge. V1 is the highest valence level and C1 the lowest conduction level.

| k | V3 | V2 | V1 | C1 | C2 | C3 |
| --- | --- | --- | --- | --- | --- | --- |
| (0.5, 0.5, 0.5) | −1.5712 | −1.5514 | −1.4756 | 4.4538 | 4.6164 | 4.6653 |
| (0, 0, 0) | −1.5920 | −1.5836 | −1.4895 | 4.1352 | 4.5124 | 4.6163 |
| (0.5, 0.5, 0) | −1.5702 | −1.5522 | −1.4757 | 4.4538 | 4.6164 | 4.6654 |
| (0.5, 0.5, 0.25) | −1.5708 | −1.5520 | −1.4757 | 4.4538 | 4.6165 | 4.6653 |
| (0.375, 0.5, 0.5) | −1.5733 | −1.5621 | −1.4768 | 4.4533 | 4.6112 | 4.6657 |
| (0.375, 0.5, 0) | −1.5729 | −1.5623 | −1.4769 | 4.4533 | 4.6113 | 4.6659 |
| (0.375, 0.5, 0.25) | −1.5726 | −1.5626 | −1.4769 | 4.4534 | 4.6114 | 4.6657 |
| (0.375, 0.5, −0.25) | −1.5736 | −1.5616 | −1.4769 | 4.4533 | 4.6112 | 4.6660 |
| (0, 0, 0.25) | −1.5913 | −1.5842 | −1.4895 | 4.1380 | 4.5162 | 4.6205 |
| (0.5, 0.25, 0) | −1.5703 | −1.5541 | −1.4787 | 4.4582 | 4.6188 | 4.6693 |
| (0.5, 0.25, −0.25) | −1.5710 | −1.5538 | −1.4788 | 4.4583 | 4.6188 | 4.6693 |
| (0.5, 0.25, 0.25) | −1.5704 | −1.5544 | −1.4789 | 4.4582 | 4.6188 | 4.6695 |
| (0.5, 0.25, 0.5) | −1.5711 | −1.5539 | −1.4789 | 4.4582 | 4.6187 | 4.6694 |
| (0.375, −0.25, 0.25) | −1.5731 | −1.5616 | −1.4794 | 4.4593 | 4.6120 | 4.6692 |
| (0.375, −0.25, 0) | −1.5732 | −1.5618 | −1.4795 | 4.4592 | 4.6125 | 4.6690 |
| (0.375, −0.25, 0.5) | −1.5733 | −1.5612 | −1.4796 | 4.4591 | 4.6120 | 4.6700 |
| (0.375, −0.25, −0.25) | −1.5734 | −1.5613 | −1.4796 | 4.4591 | 4.6124 | 4.6696 |
| (0.25, 0.5, 0.5) | −1.5819 | −1.5784 | −1.4801 | 4.4511 | 4.5951 | 4.6605 |
| (0.25, 0.5, 0) | −1.5837 | −1.5761 | −1.4802 | 4.4515 | 4.5951 | 4.6603 |
| (0.25, 0.5, 0.25) | −1.5823 | −1.5781 | −1.4802 | 4.4513 | 4.5950 | 4.6599 |
| (0.25, 0.5, −0.25) | −1.5835 | −1.5762 | −1.4802 | 4.4512 | 4.5952 | 4.6609 |
| (0.375, 0.25, −0.25) | −1.5735 | −1.5653 | −1.4802 | 4.4502 | 4.6065 | 4.6660 |
| (0.375, 0.25, 0) | −1.5733 | −1.5655 | −1.4803 | 4.4504 | 4.6061 | 4.6667 |
| (0.375, 0.25, 0.25) | −1.5723 | −1.5666 | −1.4805 | 4.4503 | 4.6064 | 4.6673 |
| (0.375, 0.25, 0.5) | −1.5727 | −1.5665 | −1.4805 | 4.4501 | 4.6068 | 4.6664 |
| (0, 0, 0.5) | −1.5902 | −1.5849 | −1.4896 | 4.1407 | 4.5200 | 4.6269 |
| (0.5, 0, 0) | −1.5702 | −1.5552 | −1.4819 | 4.4627 | 4.6210 | 4.6715 |
| (0.5, 0, 0.25) | −1.5704 | −1.5553 | −1.4821 | 4.4626 | 4.6210 | 4.6715 |
| (0.5, 0, 0.5) | −1.5706 | −1.5554 | −1.4823 | 4.4625 | 4.6210 | 4.6716 |
| (0.25, −0.25, 0.25) | −1.5814 | −1.5774 | −1.4826 | 4.4417 | 4.5720 | 4.6605 |
| (0.25, −0.25, 0.5) | −1.5807 | −1.5775 | −1.4826 | 4.4409 | 4.5733 | 4.6639 |
| (0.25, −0.25, 0) | −1.5825 | −1.5765 | −1.4827 | 4.4417 | 4.5739 | 4.6568 |
| (0.25, −0.25, −0.25) | −1.5820 | −1.5765 | −1.4828 | 4.4410 | 4.5751 | 4.6598 |
| (0.25, 0.25, 0) | −1.5858 | −1.5766 | −1.4829 | 4.4189 | 4.5697 | 4.6558 |
| (0.25, 0.25, 0.5) | −1.5849 | −1.5781 | −1.4829 | 4.4177 | 4.5730 | 4.6549 |
| (0.25, 0.25, −0.25) | −1.5858 | −1.5771 | −1.4829 | 4.4179 | 4.5717 | 4.6533 |
| (0.25, 0.25, 0.25) | −1.5852 | −1.5777 | −1.4830 | 4.4186 | 4.5709 | 4.6578 |
| (0.375, 0, 0) | −1.5729 | −1.5646 | −1.4831 | 4.4562 | 4.6066 | 4.6697 |
| (0.375, 0, 0.25) | −1.5725 | −1.5646 | −1.4831 | 4.4563 | 4.6062 | 4.6708 |
| (0.375, 0, −0.25) | −1.5731 | −1.5646 | −1.4832 | 4.4558 | 4.6073 | 4.6697 |
| (0.375, 0, 0.5) | −1.5727 | −1.5648 | −1.4833 | 4.4558 | 4.6069 | 4.6707 |
| (0.125, 0.5, 0.5) | −1.5885 | −1.5842 | −1.4845 | 4.4445 | 4.5682 | 4.6450 |
| (0.125, 0.5, 0.25) | −1.5902 | −1.5822 | −1.4847 | 4.4454 | 4.5676 | 4.6441 |
| (0.125, 0.5, −0.25) | −1.5908 | −1.5815 | −1.4847 | 4.4451 | 4.5684 | 4.6449 |
| (0.125, 0.5, 0) | −1.5917 | −1.5802 | −1.4848 | 4.4460 | 4.5678 | 4.6440 |
| (0.25, 0, 0) | −1.5836 | −1.5774 | −1.4855 | 4.3991 | 4.5510 | 4.6520 |
| (0.25, 0, 0.25) | −1.5828 | −1.5779 | −1.4856 | 4.3990 | 4.5514 | 4.6584 |
| (0.25, 0, −0.25) | −1.5829 | −1.5780 | −1.4856 | 4.3979 | 4.5546 | 4.6507 |
| (0.25, 0, 0.5) | −1.5822 | −1.5786 | −1.4858 | 4.3979 | 4.5548 | 4.6571 |
| (0.125, 0.25, 0.5) | −1.5896 | −1.5845 | −1.4861 | 4.3215 | 4.5361 | 4.6370 |
| (0.125, 0.25, −0.25) | −1.5913 | −1.5826 | −1.4861 | 4.3204 | 4.5334 | 4.6323 |
| (0.125, 0.25, 0.25) | −1.5913 | −1.5822 | −1.4862 | 4.3226 | 4.5331 | 4.6406 |
| (0.125, 0.25, 0) | −1.5923 | −1.5810 | −1.4863 | 4.3215 | 4.5304 | 4.6353 |
| (0.125, −0.25, 0.5) | −1.5885 | −1.5832 | −1.4867 | 4.3354 | 4.5255 | 4.6418 |
| (0.125, −0.25, 0) | −1.5903 | −1.5813 | −1.4868 | 4.3347 | 4.5217 | 4.6304 |
| (0.125, −0.25, 0.25) | −1.5893 | −1.5825 | −1.4868 | 4.3348 | 4.5223 | 4.6366 |
| (0.125, −0.25, −0.25) | −1.5896 | −1.5817 | −1.4868 | 4.3352 | 4.5249 | 4.6340 |
| (0, 0.5, 0.5) | −1.5894 | −1.5850 | −1.4872 | 4.4385 | 4.5483 | 4.6352 |
| (0, 0.5, 0) | −1.5929 | −1.5807 | −1.4873 | 4.4408 | 4.5470 | 4.6339 |
| (0, 0.5, 0.25) | −1.5917 | −1.5826 | −1.4873 | 4.4396 | 4.5477 | 4.6346 |
| (0.125, 0, 0) | −1.5912 | −1.5822 | −1.4881 | 4.2248 | 4.5174 | 4.6259 |
| (0.125, 0, 0.25) | −1.5905 | −1.5826 | −1.4882 | 4.2272 | 4.5198 | 4.6345 |
| (0, 0.25, −0.25) | −1.5909 | −1.5839 | −1.4883 | 4.2583 | 4.5199 | 4.6256 |
| (0.125, 0, −0.25) | −1.5898 | −1.5836 | −1.4883 | 4.2255 | 4.5214 | 4.6254 |
| (0, 0.25, 0) | −1.5925 | −1.5818 | −1.4884 | 4.2582 | 4.5178 | 4.6241 |
| (0, 0.25, 0.5) | −1.5897 | −1.5849 | −1.4884 | 4.2605 | 4.5233 | 4.6315 |
| (0, 0.25, 0.25) | −1.5915 | −1.5824 | −1.4885 | 4.2604 | 4.5211 | 4.6294 |
| (0.125, 0, 0.5) | −1.5887 | −1.5845 | −1.4885 | 4.2279 | 4.5238 | 4.6349 |

BoltzTraP2 returned −1.4756 eV for the valence band's top and 4.1352 eV for the conduction band's bottom. Their difference is a gap of 5.611 eV, against 5.576 eV in the run that relaxed the cell, which had rVV10 and other settings. A semilocal gap is too narrow, and a hybrid functional widens it by mixing in exact exchange. In separate runs in our DFT code, the dielectric-dependent hybrid of r²SCAN made this state's gap 4.355 eV wider than r²SCAN did, so for transport the two sides were moved that much further apart. That matters only for carriers that heat excites across it, and leaves the masses as they are.

A series can swing between its points, so 40 further k-points beside the edges were calculated and kept out of the fit:

| k | V1 calculated | V1 fitted | C1 calculated | C1 fitted |
| --- | --- | --- | --- | --- |
| (0.009, −0.007, 0.011) | −1.4895 | −1.4895 | 4.1358 | 4.1358 |
| (0.006, 0.039, −0.028) | −1.4894 | −1.4895 | 4.1387 | 4.1382 |
| (−0.024, 0.024, 0.071) | −1.4894 | −1.4894 | 4.1402 | 4.1402 |
| (−0.044, 0.102, −0.057) | −1.4892 | −1.4891 | 4.1690 | 4.1702 |
| (0.009, −0.007, 0.261) | −1.4895 | −1.4895 | 4.1388 | 4.1388 |
| (0.006, 0.039, 0.222) | −1.4896 | −1.4895 | 4.1413 | 4.1408 |
| (−0.024, 0.024, 0.321) | −1.4896 | −1.4895 | 4.1438 | 4.1438 |
| (−0.044, 0.102, 0.193) | −1.4894 | −1.4892 | 4.1707 | 4.1718 |
| (0.009, −0.007, −0.489) | −1.4896 | −1.4896 | 4.1413 | 4.1413 |
| (0.006, 0.039, 0.472) | −1.4896 | −1.4896 | 4.1442 | 4.1436 |
| (−0.024, 0.024, −0.429) | −1.4895 | −1.4895 | 4.1452 | 4.1451 |
| (−0.044, 0.102, 0.443) | −1.4894 | −1.4893 | 4.1737 | 4.1744 |
| (0.134, −0.007, 0.011) | −1.4879 | −1.4879 | 4.2371 | 4.2378 |
| (0.131, 0.039, −0.028) | −1.4878 | −1.4879 | 4.2354 | 4.2344 |
| (0.101, 0.024, 0.071) | −1.4885 | −1.4885 | 4.1968 | 4.1952 |
| (0.081, 0.102, −0.057) | −1.4884 | −1.4885 | 4.1940 | 4.1906 |
| (0.134, −0.007, −0.239) | −1.4881 | −1.4881 | 4.2376 | 4.2382 |
| (0.131, 0.039, −0.278) | −1.4881 | −1.4881 | 4.2362 | 4.2351 |
| (0.101, 0.024, −0.179) | −1.4886 | −1.4886 | 4.1965 | 4.1949 |
| (0.081, 0.102, −0.307) | −1.4884 | −1.4885 | 4.1957 | 4.1922 |
| (0.384, 0.493, 0.011) | −1.4767 | −1.4768 | 4.4532 | 4.4531 |
| (0.381, −0.461, −0.028) | −1.4768 | −1.4768 | 4.4544 | 4.4545 |
| (0.351, −0.476, 0.071) | −1.4774 | −1.4774 | 4.4539 | 4.4544 |
| (0.331, −0.398, −0.057) | −1.4782 | −1.4782 | 4.4561 | 4.4585 |
| (0.384, 0.493, 0.261) | −1.4767 | −1.4768 | 4.4533 | 4.4532 |
| (0.381, −0.461, 0.222) | −1.4767 | −1.4768 | 4.4545 | 4.4546 |
| (0.351, −0.476, 0.321) | −1.4773 | −1.4773 | 4.4539 | 4.4544 |
| (0.331, −0.398, 0.193) | −1.4781 | −1.4782 | 4.4563 | 4.4586 |
| (−0.491, 0.493, 0.011) | −1.4758 | −1.4757 | 4.4538 | 4.4538 |
| (−0.494, −0.461, −0.028) | −1.4759 | −1.4758 | 4.4539 | 4.4539 |
| (0.476, −0.476, 0.071) | −1.4758 | −1.4758 | 4.4539 | 4.4539 |
| (0.456, −0.398, −0.057) | −1.4763 | −1.4763 | 4.4554 | 4.4548 |
| (−0.491, 0.493, 0.261) | −1.4757 | −1.4757 | 4.4538 | 4.4538 |
| (−0.494, −0.461, 0.222) | −1.4758 | −1.4758 | 4.4539 | 4.4539 |
| (0.476, −0.476, 0.321) | −1.4757 | −1.4757 | 4.4540 | 4.4539 |
| (0.456, −0.398, 0.193) | −1.4763 | −1.4763 | 4.4555 | 4.4549 |
| (−0.491, 0.493, −0.489) | −1.4756 | −1.4756 | 4.4538 | 4.4538 |
| (−0.494, −0.461, 0.472) | −1.4757 | −1.4757 | 4.4539 | 4.4539 |
| (0.476, −0.476, −0.429) | −1.4757 | −1.4757 | 4.4540 | 4.4538 |
| (0.456, −0.398, 0.443) | −1.4763 | −1.4763 | 4.4554 | 4.4549 |

Over all the bands, weighted by how near each level is to its edge, the root mean square miss is 0.6 meV. The series doesn't overshoot the calculated edges.

### Valleys and band edges

A valley is a minimum of a band's distance from the gap. Minima with a barrier of under 15 meV between them count as one valley, which is placed at a point of symmetry if it holds one, and its depth is that of its lowest point. These lie within 0.3 eV of their edge. Copies are those that symmetry makes, less any that are joined in that way, and more copies or bands hold more carriers at the same energy.

| Carriers | k | Depth (eV) | Copies | Bands |
| --- | --- | --- | --- | --- |
| holes | (0.5, 0.5, 0.5) | 0.000 | 1 | 1 |
| holes | (0.5, 0.5, 0.5) | 0.076 | 1 | 1 |
| holes | (0.5, 0, 0) | 0.094 | 1 | 1 |
| holes | (0.5, 0.5, 0.5) | 0.149 | 1 | 1 |
| holes | (0.5, 0, 0) | 0.179 | 1 | 1 |
| holes | (0.278, −0.354, 0.5) | 0.213 | 2 | 1 |
| electrons | (0, 0, 0) | 0.000 | 1 | 1 |

The highest valence band is 0.01 eV wide among the calculated points, and the lowest conduction band 0.33 eV.

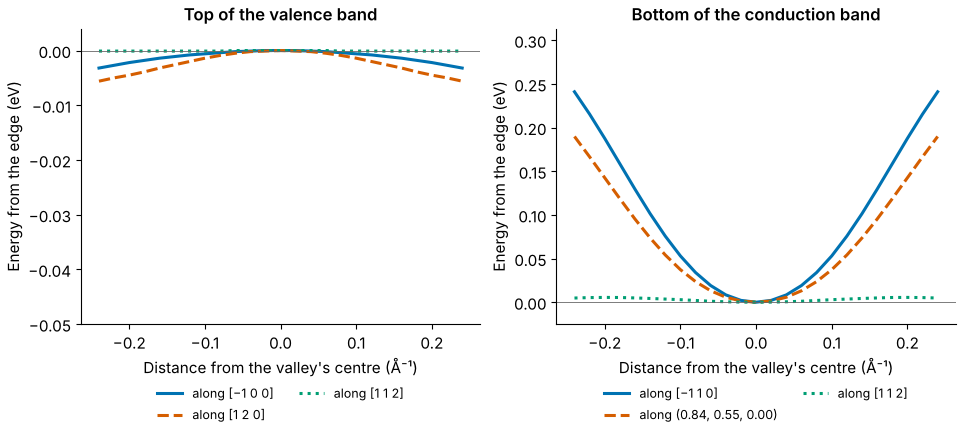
The interpolated bands of ZrTa2In3F23 (F1) near each edge, in r²SCAN, along the three principal axes of that side's conductivity. Thick lines are the band at the edge, and thin ones any of the next three that come into view. The two panels have their own scales.

The band at the holes' edge, in eV from that edge, through k = (0.5, 0.5, 0.5):

| Distance (Å⁻¹) | Along [−1 0 0] | Along [1 2 0] | Along [1 1 2] |
| --- | --- | --- | --- |
| −0.24 | −0.0032 | −0.0056 | −0.0001 |
| −0.22 | −0.0027 | −0.0050 | −0.0001 |
| −0.20 | −0.0022 | −0.0045 | −0.0001 |
| −0.18 | −0.0018 | −0.0039 | −0.0001 |
| −0.16 | −0.0014 | −0.0032 | −0.0001 |
| −0.14 | −0.0011 | −0.0026 | −0.0001 |
| −0.12 | −0.0008 | −0.0020 | −0.0001 |
| −0.10 | −0.0006 | −0.0014 | −0.0001 |
| −0.08 | −0.0004 | −0.0009 | −0.0001 |
| −0.06 | −0.0002 | −0.0005 | 0.0000 |
| −0.04 | −0.0001 | −0.0002 | 0.0000 |
| −0.02 | 0.0000 | −0.0001 | 0.0000 |
| 0.00 | 0.0000 | 0.0000 | 0.0000 |
| 0.02 | 0.0000 | −0.0001 | 0.0000 |
| 0.04 | −0.0001 | −0.0002 | 0.0000 |
| 0.06 | −0.0002 | −0.0005 | 0.0000 |
| 0.08 | −0.0004 | −0.0009 | −0.0001 |
| 0.10 | −0.0006 | −0.0014 | −0.0001 |
| 0.12 | −0.0008 | −0.0020 | −0.0001 |
| 0.14 | −0.0011 | −0.0026 | −0.0001 |
| 0.16 | −0.0014 | −0.0032 | −0.0001 |
| 0.18 | −0.0018 | −0.0039 | −0.0001 |
| 0.20 | −0.0022 | −0.0045 | −0.0001 |
| 0.22 | −0.0027 | −0.0050 | −0.0001 |
| 0.24 | −0.0032 | −0.0056 | −0.0001 |

Its rise is its mean move away from the gap at ±0.04 Å⁻¹, and a parabola has m/mₑ = 3.81 eV Å² × k² over that rise. These masses are the fitted series' at this one point, and the next section's average over all the warm carriers.

| Along | Rise (meV) | Mass (mₑ) |
| --- | --- | --- |
| [−1 0 0] | 0.10 | flat |
| [1 2 0] | 0.20 | flat |
| [1 1 2] | 0.00 | flat |

The band at the electrons' edge, in eV from that edge, through k = (0, 0, 0):

| Distance (Å⁻¹) | Along [−1 1 0] | Along (0.84, 0.55, 0.00) | Along [1 1 2] |
| --- | --- | --- | --- |
| −0.24 | 0.2410 | 0.1898 | 0.0048 |
| −0.22 | 0.2154 | 0.1665 | 0.0053 |
| −0.20 | 0.1876 | 0.1425 | 0.0055 |
| −0.18 | 0.1585 | 0.1185 | 0.0054 |
| −0.16 | 0.1294 | 0.0952 | 0.0049 |
| −0.14 | 0.1014 | 0.0736 | 0.0043 |
| −0.12 | 0.0757 | 0.0541 | 0.0036 |
| −0.10 | 0.0530 | 0.0373 | 0.0029 |
| −0.08 | 0.0340 | 0.0236 | 0.0020 |
| −0.06 | 0.0191 | 0.0131 | 0.0011 |
| −0.04 | 0.0084 | 0.0057 | 0.0005 |
| −0.02 | 0.0021 | 0.0014 | 0.0001 |
| 0.00 | 0.0000 | 0.0000 | 0.0000 |
| 0.02 | 0.0021 | 0.0014 | 0.0001 |
| 0.04 | 0.0084 | 0.0057 | 0.0005 |
| 0.06 | 0.0191 | 0.0131 | 0.0011 |
| 0.08 | 0.0340 | 0.0236 | 0.0020 |
| 0.10 | 0.0530 | 0.0373 | 0.0029 |
| 0.12 | 0.0757 | 0.0541 | 0.0036 |
| 0.14 | 0.1014 | 0.0736 | 0.0043 |
| 0.16 | 0.1294 | 0.0952 | 0.0049 |
| 0.18 | 0.1585 | 0.1185 | 0.0054 |
| 0.20 | 0.1876 | 0.1425 | 0.0055 |
| 0.22 | 0.2154 | 0.1665 | 0.0053 |
| 0.24 | 0.2410 | 0.1898 | 0.0048 |

Its rises and masses are found in the same way. A rise that is smaller than the fit's miss gives only a rough mass.

| Along | Rise (meV) | Mass (mₑ) |
| --- | --- | --- |
| [−1 1 0] | 8.40 | 0.73 |
| (0.84, 0.55, 0.00) | 5.70 | 1.1 |
| [1 1 2] | 0.50 | 12 |

### Effective masses

The mass that counts for conduction averages over every valley and band that the carriers occupy. With one time τ between collisions, σ = ne²τ/m, so the calculated σ/τ and n give the tensor 1/m without any knowledge of τ.

For holes at 300 K, BoltzTraP2 returned these densities and conductivities, with σ/τ in 10¹⁶ S/(m s):

| Fermi level into the band (eV) | Holes per cm³ | xx | xy | xz | yy | yz | zz |
| --- | --- | --- | --- | --- | --- | --- | --- |
| −0.310 | 1.21×10¹⁶ | 0.0001 | 0.0000 | 0.0000 | 0.0001 | 0.0000 | 0.0000 |
| −0.290 | 2.62×10¹⁶ | 0.0002 | 0.0000 | 0.0000 | 0.0001 | 0.0000 | 0.0000 |
| −0.270 | 5.69×10¹⁶ | 0.0004 | 0.0000 | 0.0000 | 0.0003 | 0.0000 | 0.0000 |
| −0.250 | 1.23×10¹⁷ | 0.0009 | 0.0000 | 0.0000 | 0.0006 | 0.0000 | 0.0000 |
| −0.230 | 2.67×10¹⁷ | 0.0019 | −0.0001 | 0.0000 | 0.0012 | 0.0000 | 0.0000 |
| −0.210 | 5.79×10¹⁷ | 0.0042 | −0.0002 | 0.0000 | 0.0027 | 0.0000 | 0.0001 |
| −0.190 | 1.25×10¹⁸ | 0.0091 | −0.0005 | 0.0000 | 0.0058 | 0.0000 | 0.0001 |
| −0.170 | 2.72×10¹⁸ | 0.0197 | −0.0010 | −0.0001 | 0.0125 | 0.0000 | 0.0003 |
| −0.150 | 5.89×10¹⁸ | 0.0427 | −0.0021 | −0.0001 | 0.0270 | 0.0000 | 0.0006 |
| −0.130 | 1.27×10¹⁹ | 0.0922 | −0.0046 | −0.0003 | 0.0581 | 0.0000 | 0.0013 |
| −0.110 | 2.74×10¹⁹ | 0.1985 | −0.0099 | −0.0006 | 0.1245 | −0.0001 | 0.0027 |
| −0.090 | 5.88×10¹⁹ | 0.4238 | −0.0209 | −0.0013 | 0.2630 | −0.0001 | 0.0059 |

Between those rows, the 1.0×10¹⁷ holes per cm³ of a net doping of 10¹⁷ have this σ/τ, in the same unit:

```
    0.000726    -0.000036    -0.000002
   -0.000036     0.000459     0.000000
   -0.000002     0.000000     0.000010
```

Dividing by ne²/mₑ = 0.2818, also in that unit, gives 1/m in 1/mₑ:

```
    0.00258    -0.00013    -0.00001
   -0.00013     0.00163     0.00000
   -0.00001     0.00000     0.00003
```

Its principal masses are over 30 along [1 0 0], over 30 along [1 2 0] and over 30 along [1 1 2]. The conductivity mass of grains side by side is their harmonic mean, 708 mₑ, which says only that the band is flat and its carriers are localised. The Fermi level lies 0.255 eV from the edge, inside the gap, where one parabolic band of free electrons would hold 1.29×10¹⁵ per cm³. The density-of-states mass is therefore (1.00×10¹⁷/1.29×10¹⁵)^(2/3) = 18.2 mₑ.

With four different tenths of the k-points left out of the fit, though never the two at the edges, the conductivity mass is 708.3, 706.6, 709.7 and 709.0. Its largest change, 2.2 mₑ, is taken as the error from the sampling.

For electrons at 300 K, BoltzTraP2 returned these densities and conductivities, with σ/τ in 10¹⁶ S/(m s):

| Fermi level into the band (eV) | Electrons per cm³ | xx | xy | xz | yy | yz | zz |
| --- | --- | --- | --- | --- | --- | --- | --- |
| −0.220 | 1.08×10¹⁶ | 0.0327 | −0.0054 | −0.0001 | 0.0374 | 0.0000 | 0.0001 |
| −0.200 | 2.35×10¹⁶ | 0.0708 | −0.0117 | −0.0002 | 0.0811 | 0.0001 | 0.0002 |
| −0.180 | 5.08×10¹⁶ | 0.1534 | −0.0254 | −0.0004 | 0.1759 | 0.0002 | 0.0005 |
| −0.160 | 1.10×10¹⁷ | 0.3324 | −0.0550 | −0.0009 | 0.3810 | 0.0003 | 0.0011 |
| −0.140 | 2.39×10¹⁷ | 0.7198 | −0.1192 | −0.0020 | 0.8249 | 0.0008 | 0.0025 |
| −0.120 | 5.16×10¹⁷ | 1.5565 | −0.2577 | −0.0044 | 1.7839 | 0.0016 | 0.0053 |
| −0.100 | 1.11×10¹⁸ | 3.3563 | −0.5554 | −0.0095 | 3.8472 | 0.0035 | 0.0113 |
| −0.080 | 2.39×10¹⁸ | 7.1946 | −1.1898 | −0.0203 | 8.2487 | 0.0075 | 0.0240 |
| −0.060 | 5.05×10¹⁸ | 15.2329 | −2.5157 | −0.0430 | 17.4730 | 0.0158 | 0.0494 |
| −0.040 | 1.05×10¹⁹ | 31.4676 | −5.1825 | −0.0888 | 36.1310 | 0.0325 | 0.0966 |
| −0.020 | 2.07×10¹⁹ | 62.1319 | −10.1797 | −0.1754 | 71.4780 | 0.0637 | 0.1721 |
| 0.000 | 3.83×10¹⁹ | 114.1080 | −18.5367 | −0.3221 | 131.7290 | 0.1153 | 0.2660 |
| +0.020 | 6.45×10¹⁹ | 190.3930 | −30.5669 | −0.5372 | 221.0160 | 0.1890 | 0.3464 |
| +0.040 | 9.88×10¹⁹ | 286.5800 | −45.4112 | −0.8083 | 335.2920 | 0.2796 | 0.3845 |

Between those rows, the 1.0×10¹⁷ electrons per cm³ of a net doping of 10¹⁷ have this σ/τ, in the same unit:

```
    0.3018    -0.0500    -0.0009
   -0.0500     0.3458     0.0003
   -0.0009     0.0003     0.0010
```

Dividing by ne²/mₑ = 0.2818, also in that unit, gives 1/m in 1/mₑ:

```
    1.071    -0.177    -0.003
   -0.177     1.227     0.001
   -0.003     0.001     0.004
```

Its principal masses are 0.74 along [−1 1 0], 1.0 along (0.84, 0.55, 0.00) and over 30 along [1 1 2]. The conductivity mass of grains side by side is their harmonic mean, 1.30 mₑ. The Fermi level lies 0.163 eV from the edge, inside the gap, where one parabolic band of free electrons would hold 4.67×10¹⁶ per cm³. The density-of-states mass is therefore (1.00×10¹⁷/4.67×10¹⁶)^(2/3) = 1.66 mₑ.

With four different tenths of the k-points left out of the fit, though never the two at the edges, the conductivity mass is 1.303, 1.289, 1.300 and 1.291. Its largest change, 0.015 mₑ, is taken as the error from the sampling. BoltzTraP2's four fits and sums, for both carriers, took 20 s on 4 CPUs (AMD EPYC).

Hotter carriers reach further from the edge, where a band is no longer a parabola and other valleys begin:

| Carriers | T (K) | Lightest | Middle | Heaviest | Conductivity mass | Density-of-states mass |
| --- | --- | --- | --- | --- | --- | --- |
| holes | 300 | over 30 | over 30 | over 30 | over 30 | 18.2 |
| holes | 600 | over 30 | over 30 | over 30 | over 30 | 12.2 |
| holes | 900 | over 30 | over 30 | over 30 | over 30 | 10.3 |
| electrons | 300 | 0.745 | 1.05 | over 30 | 1.30 | 1.66 |
| electrons | 600 | 0.873 | 1.23 | over 30 | 1.53 | 1.43 |
| electrons | 900 | 1.24 | 1.77 | over 30 | 2.18 | 1.45 |

### The undoped crystal

A band holds carriers as N = 2(m kT/2πħ²)^(3/2) levels at its edge would, with m the density-of-states mass above. Heat then excites nᵢ = √(N_c N_v) exp(−E_g/2kT) of each kind. The gap is 5.611 + 4.355 = 9.966 eV, with the correction from the dielectric-dependent hybrid of r²SCAN, and is kept at its value for atoms at rest. Hybrids differ in how much exact exchange they mix in, and so in the gap. In the calculation of this polymorph's optics, HSE06 widens it by 7.085 − 5.576 = 1.509 eV. That would multiply nᵢ at 300 K by exp((4.355 − 1.509) eV/2kT), which is about 8.0×10²³, and shows how uncertain nᵢ is.

| T (K) | N_c (per cm³) | N_v (per cm³) | E_g/2kT | nᵢ (per cm³) | Fermi level above the valence top (eV) |
| --- | --- | --- | --- | --- | --- |
| 300 | 5.37×10¹⁹ | 1.95×10²¹ | 192.75 | 6.33×10⁻⁶⁴ | 5.029 |
| 600 | 1.21×10²⁰ | 3.03×10²¹ | 96.37 | 8.47×10⁻²² | 5.066 |
| 900 | 2.27×10²⁰ | 4.29×10²¹ | 64.25 | 1.23×10⁻⁷ | 5.097 |

### The Hall effect

With one kind of carrier alone, a Hall measurement gives n/r in place of the carriers' density n. With one time between collisions, the factor r is 1 for a single parabolic band, and departs from it where bands are warped or where light and heavy carriers conduct together. The sums were taken on a mesh of 99×55×33. For each carrier, S is the sum of v²(−∂f/∂E) along an axis, in 1/mₑ, and A is that of the slopes times the band's curvature in the plane of two axes, in 1/mₑ². For a field along axis 3, r₃ = A₁₂/(S₁S₂), and likewise for the others. None is given where the carriers would have to move along an axis with a mass over 3, since they would hop. A time that changes with energy would raise r. The fit and these sums took 30 s on 16 CPUs (AMD EPYC).

For electrons, axes 1, 2 and 3 lie along [−1 1 0], (0.84, 0.55, 0.00) and [1 1 2].

| T (K) | Per cm³ | S₁ | S₂ | S₃ | A₂₃ | A₁₃ | A₁₂ | r₃ |
| --- | --- | --- | --- | --- | --- | --- | --- | --- |
| 300 | 10¹⁷ | 1.343 | 0.9554 | 0.003647 | 0.003886 | 0.005544 | 1.287 | 1.00 |
| 300 | 10¹⁹ | 1.340 | 0.9543 | 0.003286 | 0.003527 | 0.005027 | 1.283 | 1.00 |
| 300 | 10²⁰ | 1.300 | 0.9316 | 0.001358 | 0.001540 | 0.002199 | 1.220 | 1.01 |
| 600 | 10¹⁷ | 1.145 | 0.8123 | 0.001425 | 0.001534 | 0.002203 | 1.019 | 1.10 |
| 600 | 10¹⁹ | 1.137 | 0.8070 | 0.001346 | 0.001451 | 0.002085 | 1.010 | 1.10 |
| 600 | 10²⁰ | 1.062 | 0.7516 | 8.253×10⁻⁴ | 8.834×10⁻⁴ | 0.001282 | 0.9093 | 1.14 |
| 900 | 10¹⁷ | 0.8063 | 0.5674 | 7.833×10⁻⁴ | 7.206×10⁻⁴ | 0.001041 | 0.6663 | 1.46 |
| 900 | 10¹⁹ | 0.7987 | 0.5618 | 7.613×10⁻⁴ | 6.947×10⁻⁴ | 0.001005 | 0.6579 | 1.47 |
| 900 | 10²⁰ | 0.7298 | 0.5117 | 6.050×10⁻⁴ | 5.034×10⁻⁴ | 7.323×10⁻⁴ | 0.5834 | 1.56 |

### Limits

A mass's error bar is its largest change when a tenth of the k-points is left out of the fit. That covers the sampling alone, and not the functional or the model. Along [1 1 2] the electrons' mass is over 3, so their motion that way would be by hopping, and band transport's values along it aren't to be believed. No Boltzmann mobility is given for holes. The holes' conductivity mass is over 3 electron masses, so they would go only about an atomic spacing between collisions, and band transport doesn't describe them. No Boltzmann mobility is given for electrons. It would need the static permittivity and the elastic constants of this cell from DFT. Whether the crystal can be doped is a question for its defects.

## Thermoelectric transport in ZrTa2In3F23 (F1)

The bands are VASP's, in r²SCAN, with a Hubbard U where the polymorph has one.

The values are those of state F1-1, which stands for the polymorph. The bands, and any rates of scattering, are those of the calculation of the carriers.

### From the bands alone

The Seebeck coefficient S is the mean entropy that a carrier takes with it, over its charge. It depends on how the time between collisions changes with energy, and not on its size, so with few carriers, all of one kind, the bands nearly settle it. Rigid bands are filled to each doping. Two simple models show how much it hangs on the scattering: one time for all carriers, and a rate in proportion to the density of states, as sound waves give. σ/τ is the conductivity for each second of that one time. A mean S is tr(σS)/tr σ, in which each direction counts by its conductivity, so off-diagonal terms can put it outside the three entries shown. The second model's rate can turn the sign of S, which is that model's doing and no prediction. Where heat excites about as many carriers as the doping gives, electrons and holes cancel in S, which then hangs on the gap and on the ratio of their times.

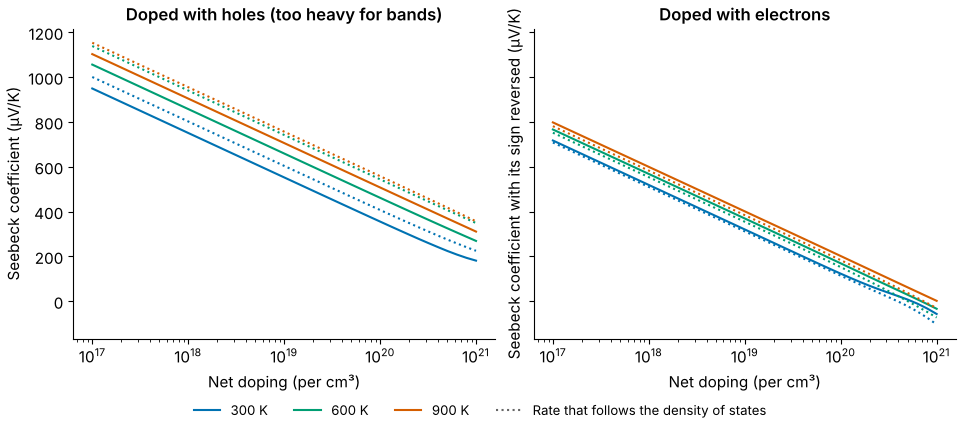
The Seebeck coefficient of ZrTa2In3F23 (F1) from its bands alone, for grains side by side. Solid lines give every carrier the same time between collisions, and dotted ones a rate of scattering in proportion to the density of states. Where the carriers are too heavy for bands, the values are only formal.

With holes, which are too heavy for band transport, so that these are formal values, BoltzTraP2's sums give the following, with S in μV/K:

| T (K) | Net doping per cm³ | Fermi level into the band (eV) | S xx | S yy | S zz | Mean S | Mean S in the second model | σ/τ (S/(m s)) |
| --- | --- | --- | --- | --- | --- | --- | --- | --- |
| 300 | 10¹⁷ | −0.255 | +993 | +878 | +1136 | +950 | +1001 | 3.98×10¹² |
| 300 | 3×10¹⁷ | −0.227 | +898 | +783 | +1042 | +855 | +906 | 1.19×10¹³ |
| 300 | 10¹⁸ | −0.196 | +795 | +679 | +938 | +751 | +803 | 3.98×10¹³ |
| 300 | 3×10¹⁸ | −0.167 | +700 | +584 | +843 | +657 | +708 | 1.19×10¹⁴ |
| 300 | 10¹⁹ | −0.136 | +596 | +480 | +740 | +553 | +604 | 3.97×10¹⁴ |
| 300 | 3×10¹⁹ | −0.108 | +502 | +385 | +645 | +458 | +510 | 1.19×10¹⁵ |
| 300 | 10²⁰ | −0.076 | +400 | +280 | +542 | +356 | +407 | 3.89×10¹⁵ |
| 300 | 3×10²⁰ | −0.045 | +310 | +180 | +448 | +265 | +316 | 1.12×10¹⁶ |
| 300 | 10²¹ | −0.006 | +227 | +58 | +342 | +181 | +225 | 3.27×10¹⁶ |
| 600 | 10¹⁷ | −0.534 | +1077 | +963 | +1078 | +1056 | +1139 | 3.83×10¹² |
| 600 | 3×10¹⁷ | −0.477 | +982 | +869 | +984 | +962 | +1044 | 1.15×10¹³ |
| 600 | 10¹⁸ | −0.414 | +878 | +765 | +880 | +858 | +941 | 3.83×10¹³ |
| 600 | 3×10¹⁸ | −0.358 | +784 | +670 | +785 | +763 | +846 | 1.15×10¹⁴ |
| 600 | 10¹⁹ | −0.295 | +680 | +567 | +681 | +660 | +742 | 3.83×10¹⁴ |
| 600 | 3×10¹⁹ | −0.238 | +585 | +472 | +586 | +565 | +648 | 1.15×10¹⁵ |
| 600 | 10²⁰ | −0.175 | +482 | +369 | +482 | +462 | +544 | 3.82×10¹⁵ |
| 600 | 3×10²⁰ | −0.116 | +387 | +277 | +384 | +369 | +450 | 1.15×10¹⁶ |
| 600 | 10²¹ | −0.046 | +283 | +187 | +270 | +269 | +349 | 3.84×10¹⁶ |
| 900 | 10¹⁷ | −0.827 | +1106 | +1083 | +1113 | +1103 | +1154 | 4.14×10¹² |
| 900 | 3×10¹⁷ | −0.742 | +1011 | +989 | +1018 | +1008 | +1059 | 1.24×10¹³ |
| 900 | 10¹⁸ | −0.649 | +908 | +885 | +914 | +905 | +955 | 4.14×10¹³ |
| 900 | 3×10¹⁸ | −0.563 | +813 | +790 | +820 | +810 | +861 | 1.24×10¹⁴ |
| 900 | 10¹⁹ | −0.470 | +709 | +687 | +716 | +706 | +757 | 4.15×10¹⁴ |
| 900 | 3×10¹⁹ | −0.385 | +614 | +592 | +621 | +612 | +662 | 1.24×10¹⁵ |
| 900 | 10²⁰ | −0.291 | +511 | +490 | +517 | +508 | +558 | 4.15×10¹⁵ |
| 900 | 3×10²⁰ | −0.203 | +416 | +400 | +422 | +414 | +463 | 1.25×10¹⁶ |
| 900 | 10²¹ | −0.102 | +311 | +311 | +316 | +311 | +357 | 4.21×10¹⁶ |

With four different tenths of the k-points left out of the fit, the mean S at 300 K and 10¹⁹ holes per cm³ is +552.8, +552.8, +552.7 and +552.9.

With electrons, BoltzTraP2's sums give the following, with S in μV/K:

| T (K) | Net doping per cm³ | Fermi level into the band (eV) | S xx | S yy | S zz | Mean S | Mean S in the second model | σ/τ (S/(m s)) |
| --- | --- | --- | --- | --- | --- | --- | --- | --- |
| 300 | 10¹⁷ | −0.163 | −716 | −720 | −618 | −718 | −708 | 2.16×10¹⁵ |
| 300 | 3×10¹⁷ | −0.134 | −621 | −625 | −523 | −623 | −614 | 6.49×10¹⁵ |
| 300 | 10¹⁸ | −0.103 | −518 | −521 | −419 | −519 | −510 | 2.16×10¹⁶ |
| 300 | 3×10¹⁸ | −0.074 | −423 | −426 | −324 | −424 | −415 | 6.48×10¹⁶ |
| 300 | 10¹⁹ | −0.041 | −319 | −323 | −219 | −321 | −312 | 2.16×10¹⁷ |
| 300 | 3×10¹⁹ | −0.008 | −224 | −228 | −123 | −226 | −218 | 6.45×10¹⁷ |
| 300 | 10²⁰ | +0.041 | −121 | −125 | −15 | −123 | −114 | 2.10×10¹⁸ |
| 300 | 3×10²⁰ | +0.126 | −38 | −43 | +52 | −41 | −22 | 5.36×10¹⁸ |
| 300 | 10²¹ | +0.266 | +56 | +59 | −177 | +57 | +103 | 5.38×10¹⁸ |
| 600 | 10¹⁷ | −0.367 | −764 | −769 | −682 | −767 | −752 | 1.84×10¹⁵ |
| 600 | 3×10¹⁷ | −0.310 | −669 | −674 | −587 | −672 | −657 | 5.52×10¹⁵ |
| 600 | 10¹⁸ | −0.248 | −566 | −570 | −483 | −568 | −554 | 1.84×10¹⁶ |
| 600 | 3×10¹⁸ | −0.191 | −471 | −476 | −389 | −473 | −459 | 5.51×10¹⁶ |
| 600 | 10¹⁹ | −0.127 | −367 | −372 | −285 | −369 | −355 | 1.83×10¹⁷ |
| 600 | 3×10¹⁹ | −0.066 | −272 | −277 | −190 | −274 | −259 | 5.41×10¹⁷ |
| 600 | 10²⁰ | +0.009 | −167 | −171 | −91 | −169 | −152 | 1.70×10¹⁸ |
| 600 | 3×10²⁰ | +0.103 | −70 | −75 | −63 | −73 | −50 | 4.09×10¹⁸ |
| 600 | 10²¹ | +0.237 | +32 | +36 | −268 | +34 | +73 | 5.09×10¹⁸ |
| 900 | 10¹⁷ | −0.599 | −797 | −799 | −798 | −798 | −782 | 1.29×10¹⁵ |
| 900 | 3×10¹⁷ | −0.514 | −702 | −705 | −703 | −704 | −687 | 3.87×10¹⁵ |
| 900 | 10¹⁸ | −0.420 | −598 | −601 | −600 | −600 | −583 | 1.29×10¹⁶ |
| 900 | 3×10¹⁸ | −0.335 | −504 | −506 | −506 | −505 | −488 | 3.86×10¹⁶ |
| 900 | 10¹⁹ | −0.241 | −400 | −402 | −404 | −401 | −384 | 1.28×10¹⁷ |
| 900 | 3×10¹⁹ | −0.153 | −305 | −308 | −316 | −306 | −289 | 3.76×10¹⁷ |
| 900 | 10²⁰ | −0.051 | −200 | −203 | −238 | −202 | −184 | 1.17×10¹⁸ |
| 900 | 3×10²⁰ | +0.056 | −105 | −107 | −227 | −106 | −84 | 2.80×10¹⁸ |
| 900 | 10²¹ | +0.198 | −5 | +1 | −270 | −2 | +31 | 4.34×10¹⁸ |

With four different tenths of the k-points left out of the fit, the mean S at 300 K and 10¹⁹ electrons per cm³ is −320.4, −318.5, −320.1 and −318.4.

### Limits

The error bar on a Seebeck coefficient from the bands alone is its largest change when a tenth of the k-points is left out of the fit. That covers the sampling alone, and not the functional or the model. Along [1 1 2] the electrons' mass is over 3, so their motion that way would be by hopping, and band transport's values along it aren't to be believed. No power factor is given for holes. The holes' conductivity mass is over 3 electron masses, so they would go only about an atomic spacing between collisions, and band transport doesn't describe them. No power factor is given for electrons. It would need the static permittivity and the elastic constants of this cell from DFT. The holes are so heavy that they may hop, and the Seebeck coefficient of a band then doesn't apply. The bands are taken as rigid, and as they are at 0 K. Whether the crystal can be doped so far, or survives these temperatures, isn't decided here.
